# Simulated properties of Cs15Na3Nb2V2AsPO24, polymorph S256

The nominal charges in Cs15Na3Nb2V2AsPO24 are Cs +1, Na +1, Nb +5, V +5, As +5, P +5 and O -2. A structure search gave the polymorphs and their orderings their names. “The learned potential” is the interatomic potential of that search. These logs supplement a report on the compound, whose other calculations supply the inputs that aren't derived here.

S256, an ordered state, as relaxed in r²SCAN+rVV10 with no U, in fractional coordinates:
P1; a 8.616, b 8.833, c 14.044, α 88.6, β 73.4, γ 89.0
Cs 0.556 0.446 0.806
Cs 0.423 0.002 0.150
Cs 0.729 0.292 0.996
Cs 0.956 0.661 0.709
Cs 0.620 0.003 0.807
Cs 0.921 0.499 0.179
Cs 0.765 0.984 0.513
Cs 0.392 0.496 0.177
Cs 0.130 0.227 0.362
Cs 0.278 0.756 0.977
Cs 0.906 0.023 0.170
Cs 0.088 0.036 0.840
Cs 0.779 0.498 0.482
Cs 0.379 0.266 0.611
Cs 0.541 0.767 0.343
Na 0.238 0.952 0.513
Na 0.111 0.469 0.883
Na 0.248 0.538 0.471
Nb 0.757 0.754 0.996
Nb 0.406 0.747 0.664
V 0.944 0.258 0.655
V 0.577 0.242 0.347
As 0.077 0.758 0.318
P 0.223 0.265 0.021
O 0.056 0.387 0.571
O 0.335 0.719 0.552
O 0.342 0.143 0.962
O 0.961 0.666 0.956
O 0.639 0.690 0.913
O 0.752 0.254 0.643
O 0.661 0.703 0.128
O 0.032 0.081 0.632
O 0.191 0.239 0.134
O 0.767 0.964 0.983
O 0.769 0.231 0.359
O 0.121 0.580 0.354
O 0.874 0.776 0.341
O 0.059 0.260 0.995
O 0.148 0.890 0.380
O 0.292 0.426 0.990
O 0.487 0.412 0.393
O 0.164 0.776 0.194
O 0.935 0.315 0.773
O 0.281 0.627 0.767
O 0.386 0.951 0.691
O 0.462 0.097 0.415
O 0.621 0.696 0.646
O 0.592 0.233 0.223
Cs has 4 to 10 O at 2.84–3.62 Å (uncounted ones from 3.44); Na has 4 O at 2.24–2.47 Å; Nb has 4 O at 1.85–1.86 Å; V has 4 O at 1.71–1.73 Å; As has 4 O at 1.70 Å; P has 4 O at 1.55–1.56 Å.
By those neighbours, the Cs polyhedra share corners, edges and faces with one another and form a three-dimensional network; the Na polyhedra share corners with one another and form isolated groups; no two Nb share an anion; no two V share an anion; no two As share an anion; no two P share an anion. All the bonds between cations and anions together form a three-dimensional network.

A calculation below may use another cell or other axes, or relax the structure again.

## Thermal expansion and heat capacity of polymorph S256

The phonons here are calculated in the learned interatomic potential that was used for the structure search.

A harmonic crystal doesn't expand. A real one does because its frequencies change with strain, so that straining it can lower the phonons' free energy at the cost of some elastic energy. Two routes are taken. The first expands to first order about the static structure, which gives every direction. The second finds the least of the free energy over several volumes, which also gives the bulk modulus against temperature, but it keeps the static shape of the cell at each volume. Neither includes the change of frequency that the phonons' own amplitudes bring.

### Polymorph S256

The structure (P1, 48 atoms) was taken from DFT and relaxed again in the learned potential, since phonons need a structure at rest in the forces that are used. Its volume went from 21.326 to 21.342 Å³ per atom, a change of 0.1%, and the furthest that an atom moved within the cell was 0.077 Å. The conventional cell is then a = 8.623, b = 8.831 and c = 14.054 Å, with α = 88.5°, β = 73.3° and γ = 88.8°.

The force constants come from moving each of the 48 atoms of the primitive cell by ±0.02 Å along three axes, in a supercell of 1872 atoms whose shortest repeat is 36.8 Å. On a mesh of 8×8×6 wave vectors, which avoids Γ, the frequencies reach 30.93 THz and average 8.28 THz. As interpolated, the lowest is imaginary, at 0.27i THz, and the 0.04% of the modes that are imaginary or under 0.1 THz are left out of every sum.

The softest interpolated modes were calculated again in supercells that hold their wave vectors, which are given in the conventional cell's reciprocal axes.

| q | Atoms in the supercell | Lowest mode as interpolated (THz) | Calculated directly (THz) |
| --- | --- | --- | --- |
| (0, 1/2, 0) | 96 | 0.31i | 0.21i |

The mesh's modes are spread as follows, per atom of the crystal. Each mode is divided among the elements by their shares of its kinetic energy.

| Frequency (THz) | All | O | Na | P | V | As | Nb | Cs |
| --- | --- | --- | --- | --- | --- | --- | --- | --- |
| 0.00 to 1.03 | 0.1217 | 0.0178 | 0.0032 | 0.0009 | 0.0026 | 0.0015 | 0.0045 | 0.0913 |
| 1.03 to 2.06 | 0.5546 | 0.0539 | 0.0056 | 0.0018 | 0.0064 | 0.0054 | 0.0132 | 0.4683 |
| 2.06 to 3.09 | 0.4130 | 0.0909 | 0.0084 | 0.0024 | 0.0115 | 0.0058 | 0.0183 | 0.2758 |
| 3.09 to 4.12 | 0.3229 | 0.1693 | 0.0179 | 0.0042 | 0.0184 | 0.0128 | 0.0284 | 0.0720 |
| 4.12 to 5.16 | 0.2746 | 0.1933 | 0.0171 | 0.0081 | 0.0137 | 0.0076 | 0.0093 | 0.0254 |
| 5.16 to 6.19 | 0.0625 | 0.0215 | 0.0339 | 0.0018 | 0.0013 | 0.0007 | 0.0013 | 0.0019 |
| 6.19 to 7.22 | 0.0833 | 0.0158 | 0.0624 | 0.0002 | 0.0011 | 0.0006 | 0.0022 | 0.0009 |
| 7.22 to 8.25 | 0.0417 | 0.0106 | 0.0288 | 0.0006 | 0.0001 | 0.0006 | 0.0006 | 0.0002 |
| 8.25 to 9.28 | 0.1260 | 0.1120 | 0.0022 | 0.0001 | 0.0003 | 0.0001 | 0.0109 | 0.0004 |
| 9.28 to 10.31 | 0.1865 | 0.1715 | 0.0039 | 0.0001 | 0.0013 | 0.0006 | 0.0087 | 0.0004 |
| 10.31 to 11.34 | 0.1458 | 0.1171 | 0.0028 | 0.0000 | 0.0240 | 0.0005 | 0.0013 | 0.0002 |
| 11.34 to 12.37 | 0.0625 | 0.0531 | 0.0002 | 0.0001 | 0.0001 | 0.0089 | 0.0000 | 0.0001 |
| 12.37 to 13.40 | 0.0417 | 0.0364 | 0.0008 | 0.0001 | 0.0000 | 0.0044 | 0.0000 | 0.0000 |
| 16.50 to 17.53 | 0.0625 | 0.0487 | 0.0000 | 0.0137 | 0.0000 | 0.0000 | 0.0000 | 0.0000 |
| 20.62 to 21.65 | 0.0035 | 0.0027 | 0.0000 | 0.0000 | 0.0000 | 0.0000 | 0.0007 | 0.0000 |
| 21.65 to 22.68 | 0.1007 | 0.0786 | 0.0000 | 0.0000 | 0.0013 | 0.0001 | 0.0207 | 0.0000 |
| 22.68 to 23.71 | 0.0566 | 0.0409 | 0.0000 | 0.0000 | 0.0115 | 0.0004 | 0.0038 | 0.0000 |
| 23.71 to 24.75 | 0.1773 | 0.1435 | 0.0001 | 0.0001 | 0.0249 | 0.0080 | 0.0007 | 0.0000 |
| 24.75 to 25.78 | 0.0786 | 0.0673 | 0.0001 | 0.0000 | 0.0064 | 0.0044 | 0.0003 | 0.0000 |
| 26.81 to 27.84 | 0.0208 | 0.0208 | 0.0000 | 0.0000 | 0.0000 | 0.0000 | 0.0000 | 0.0000 |
| 28.87 to 29.90 | 0.0052 | 0.0029 | 0.0000 | 0.0023 | 0.0000 | 0.0000 | 0.0000 | 0.0000 |
| 29.90 to 30.93 | 0.0573 | 0.0314 | 0.0000 | 0.0258 | 0.0000 | 0.0000 | 0.0000 | 0.0000 |

#### Heat capacity and entropy

With x = hν/kT, a mode adds k·x²eˣ/(eˣ − 1)² to the heat capacity, k[x/(eˣ − 1) − ln(1 − e⁻ˣ)] to the entropy, and hν/2 + kT ln(1 − e⁻ˣ) to the free energy. These are averaged over the mesh, and given per atom. The mean square frequency is 136.56 THz², which corresponds to a Debye temperature of (h/k)·√(5⟨ν²⟩/3) = 724 K.

| T (K) | Free energy (meV) | Energy (meV) | Entropy (k) | Cv (k) | Cv (J/(g K)) |
| --- | --- | --- | --- | --- | --- |
| 0 | 51.39 | 51.39 | 0.0000 | 0.0000 | 0.0000 |
| 30 | 51.12 | 51.98 | 0.3358 | 0.6144 | 0.0863 |
| 40 | 50.74 | 52.62 | 0.5468 | 0.8566 | 0.1204 |
| 50 | 50.17 | 53.45 | 0.7599 | 1.0536 | 0.1480 |
| 75 | 47.99 | 56.13 | 1.2592 | 1.4073 | 0.1978 |
| 100 | 44.79 | 59.43 | 1.6992 | 1.6503 | 0.2319 |
| 125 | 40.70 | 63.19 | 2.0879 | 1.8322 | 0.2575 |
| 150 | 35.82 | 67.30 | 2.4350 | 1.9749 | 0.2775 |
| 200 | 24.00 | 76.30 | 3.0344 | 2.1900 | 0.3077 |
| 250 | 9.81 | 86.09 | 3.5410 | 2.3492 | 0.3301 |
| 300 | −6.42 | 96.49 | 3.9806 | 2.4716 | 0.3473 |
| 350 | −24.42 | 107.35 | 4.3690 | 2.5667 | 0.3607 |
| 400 | −44.01 | 118.58 | 4.7168 | 2.6408 | 0.3711 |
| 450 | −65.02 | 130.09 | 5.0313 | 2.6990 | 0.3793 |
| 500 | −87.32 | 141.82 | 5.3182 | 2.7450 | 0.3857 |
| 600 | −135.39 | 165.78 | 5.8250 | 2.8116 | 0.3951 |
| 700 | −187.52 | 190.21 | 6.2619 | 2.8559 | 0.4013 |
| 800 | −243.16 | 214.96 | 6.6454 | 2.8865 | 0.4056 |
| 900 | −301.93 | 239.94 | 6.9867 | 2.9085 | 0.4087 |
| 1000 | −363.48 | 265.07 | 7.2940 | 2.9247 | 0.4110 |

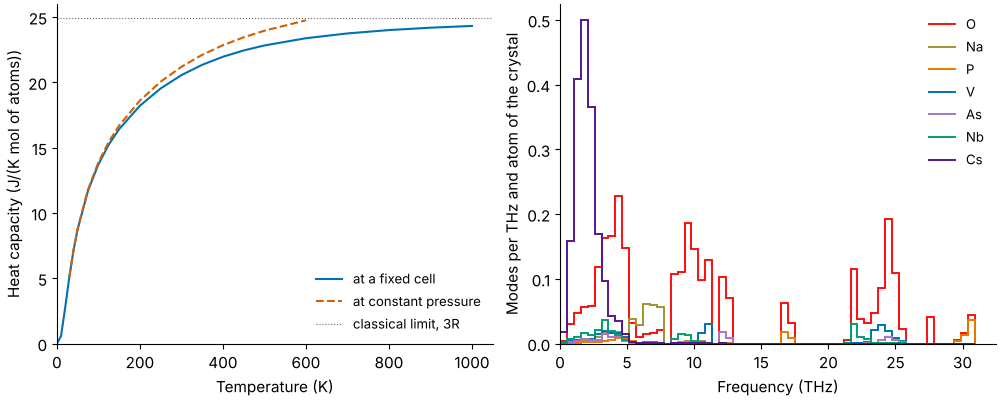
The lattice's heat capacity in S256 (left), and the density of the phonons from which it comes, divided among the elements by their shares of each mode's kinetic energy (right). The curve at constant pressure ends before the strain from warming passes 1.7% in the mean or 3% in one direction.

#### Stiffness

The cell was strained by ±0.6% in each of the six Voigt directions, with shears as engineering strains, and its atoms were relaxed each time. x, y and z are the Cartesian axes in which the conventional cell's unit vectors are a = (1.000, 0.000, 0.000), b = (0.021, 1.000, 0.000), c = (0.288, 0.021, 0.957). Stresses are in GPa, and positive in tension.

| Strain | xx | yy | zz | yz | xz | xy | Energy (meV/atom) | Largest shift (Å) |
| --- | --- | --- | --- | --- | --- | --- | --- | --- |
| +xx | 0.234 | 0.152 | 0.156 | −0.005 | −0.013 | 0.003 | 0.096 | 0.024 |
| −xx | −0.253 | −0.161 | −0.163 | 0.007 | 0.014 | −0.001 | 0.101 | 0.021 |
| +yy | 0.153 | 0.221 | 0.154 | 0.003 | 0.000 | −0.003 | 0.090 | 0.027 |
| −yy | −0.160 | −0.232 | −0.159 | −0.004 | 0.001 | 0.005 | 0.092 | 0.029 |
| +zz | 0.156 | 0.153 | 0.286 | −0.009 | −0.024 | −0.028 | 0.117 | 0.047 |
| −zz | −0.162 | −0.161 | −0.301 | 0.008 | 0.025 | 0.030 | 0.119 | 0.048 |
| +yz | −0.007 | 0.003 | −0.011 | 0.103 | −0.021 | −0.003 | 0.043 | 0.023 |
| −yz | 0.006 | −0.004 | 0.008 | −0.103 | 0.022 | 0.002 | 0.043 | 0.024 |
| +xz | −0.014 | −0.001 | −0.026 | −0.021 | 0.091 | −0.013 | 0.038 | 0.036 |
| −xz | 0.015 | 0.000 | 0.024 | 0.021 | −0.090 | 0.014 | 0.038 | 0.038 |
| +xy | 0.002 | −0.003 | −0.029 | −0.002 | −0.013 | 0.084 | 0.035 | 0.056 |
| −xy | −0.003 | 0.005 | 0.029 | 0.002 | 0.014 | −0.081 | 0.033 | 0.064 |

Each column of the stiffness is the difference between two such stresses over 0.012. So C₁₁ = (0.234 − (−0.253))/0.012 = 40.6 GPa. Making the matrix symmetric and giving it the relaxed structure's symmetry changes no entry by more than 0.1 GPa.

| C (GPa) | xx | yy | zz | yz | xz | xy |
| --- | --- | --- | --- | --- | --- | --- |
| xx | 40.6 | 26.0 | 26.6 | −1.0 | −2.3 | 0.3 |
| yy | 26.0 | 37.7 | 26.1 | 0.6 | −0.1 | −0.6 |
| zz | 26.6 | 26.1 | 48.8 | −1.5 | −4.1 | −4.9 |
| yz | −1.0 | 0.6 | −1.5 | 17.2 | −3.5 | −0.3 |
| xz | −2.3 | −0.1 | −4.1 | −3.5 | 15.1 | −2.3 |
| xy | 0.3 | −0.6 | −4.9 | −0.3 | −2.3 | 13.8 |

Its least eigenvalue is 8.6 GPa, so it resists every strain. Its inverse is the compliance S, and one over the sum of S's upper left nine entries is the static bulk modulus under even pressure, 30.7 GPa.

#### Grüneisen parameters

The force constants were calculated again in each of the twelve strained cells. A mode with eigenvector e and angular frequency ω then has γᵢ = −⟨e|∂D/∂εᵢ|e⟩/(2ω²) = −∂ln ω/∂εᵢ, where D is the dynamical matrix, and its volume parameter is the mean of γ along x, y and z. The optical modes at Γ are these. Modes within 0.005 THz share their mean. No separate long-range electric term is added to the phonons, so the splitting of longitudinal from transverse optical modes is missing at Γ and rough near it.

| Mode | THz | Mostly | γ xx | γ yy | γ zz | γ volume |
| --- | --- | --- | --- | --- | --- | --- |
| 4 | 0.62 | Cs 65% | −1.56 | −10.27 | −3.14 | −4.99 |
| 5 | 0.95 | Cs 71% | 2.70 | −0.64 | 0.23 | 0.77 |
| 6 | 1.01 | Cs 81% | 3.82 | 0.85 | 2.06 | 2.25 |
| 7 | 1.02 | Cs 78% | 2.81 | −0.01 | 0.60 | 1.13 |
| 8 | 1.08 | Cs 77% | 2.66 | 0.10 | 2.54 | 1.77 |
| 9 | 1.15 | Cs 88% | 2.34 | −0.98 | 1.08 | 0.81 |
| 10 | 1.21 | Cs 83% | 2.34 | 0.58 | 2.36 | 1.76 |
| 11 | 1.24 | Cs 81% | 2.71 | 1.10 | 0.67 | 1.49 |
| 12 | 1.30 | Cs 89% | 2.44 | 0.30 | 1.34 | 1.36 |
| 13 | 1.33 | Cs 75% | 1.41 | 1.14 | 2.45 | 1.67 |
| 14 | 1.40 | Cs 85% | 3.04 | 0.90 | 2.05 | 1.99 |
| 15 | 1.44 | Cs 87% | 2.65 | 1.19 | 2.47 | 2.11 |
| 16 | 1.46 | Cs 91% | 2.14 | 1.91 | 2.09 | 2.05 |
| 17 | 1.47 | Cs 90% | 2.14 | 1.91 | 2.09 | 2.05 |
| 18 | 1.52 | Cs 84% | 2.73 | 1.34 | 1.95 | 2.01 |
| 19 | 1.53 | Cs 83% | 2.80 | 0.77 | 0.97 | 1.52 |
| 20 | 1.61 | Cs 77% | 2.34 | 0.76 | 1.10 | 1.40 |
| 21 | 1.65 | Cs 87% | 2.06 | 1.46 | 1.78 | 1.77 |
| 22 | 1.67 | Cs 84% | 1.73 | 1.78 | 1.39 | 1.64 |
| 23 | 1.72 | Cs 88% | 1.50 | 1.10 | 1.51 | 1.37 |
| 24 | 1.73 | Cs 91% | 2.20 | 1.83 | 3.54 | 2.52 |
| 25 | 1.78 | Cs 74% | 2.04 | 0.78 | 0.50 | 1.11 |
| 26 | 1.83 | Cs 84% | 2.21 | 0.50 | 0.83 | 1.18 |
| 27 | 1.85 | Cs 86% | 1.70 | 1.26 | 1.81 | 1.59 |
| 28 | 1.90 | Cs 90% | 1.05 | 2.17 | 1.87 | 1.70 |
| 29 | 1.92 | Cs 85% | 2.16 | 1.76 | 1.38 | 1.76 |
| 30 | 1.93 | Cs 83% | 2.15 | 0.37 | 1.11 | 1.21 |
| 31 | 2.00 | Cs 86% | 1.97 | 0.99 | 2.14 | 1.70 |
| 32 | 2.02 | Cs 86% | 1.61 | 1.32 | 0.97 | 1.30 |
| 33 | 2.06 | Cs 88% | 1.77 | 1.66 | 1.86 | 1.77 |
| 34 | 2.07 | Cs 83% | 1.80 | 0.90 | 2.29 | 1.66 |
| 35 | 2.14 | Cs 80% | 1.37 | 1.01 | 1.90 | 1.43 |
| 36 | 2.17 | Cs 81% | 2.20 | 1.43 | 1.38 | 1.67 |
| 37 | 2.20 | Cs 86% | 1.88 | 1.55 | 2.16 | 1.86 |
| 38 | 2.21 | Cs 84% | 1.16 | 0.96 | 1.20 | 1.11 |
| 39 | 2.29 | Cs 89% | 1.53 | 1.50 | 2.26 | 1.76 |
| 40 | 2.31 | Cs 84% | 1.63 | 1.35 | 1.90 | 1.63 |
| 41 | 2.37 | Cs 82% | 1.66 | 1.38 | 1.14 | 1.39 |
| 42 | 2.42 | Cs 65% | 1.07 | 1.90 | 2.13 | 1.70 |
| 43 | 2.44 | Cs 76% | 1.49 | 2.11 | 2.17 | 1.93 |
| 44 | 2.50 | Cs 69% | 1.82 | 1.24 | 2.27 | 1.78 |
| 45 | 2.54 | Cs 60% | 2.03 | 1.85 | 1.99 | 1.96 |
| 46 | 2.64 | Cs 70% | 2.19 | 1.16 | 1.76 | 1.70 |
| 47 | 2.72 | Cs 46% | 2.18 | 2.55 | 3.19 | 2.64 |
| 48 | 2.77 | Cs 48% | 2.12 | 1.81 | 2.15 | 2.03 |
| 49 | 2.80 | O 42% | 2.30 | 1.83 | 2.00 | 2.04 |
| 50 | 2.85 | Cs 44% | 2.17 | 1.99 | 1.87 | 2.01 |
| 51 | 2.88 | Cs 53% | 2.62 | 1.08 | 2.02 | 1.91 |
| 52 | 3.02 | O 45% | 1.59 | 1.30 | 2.19 | 1.69 |
| 53 | 3.03 | O 47% | 2.69 | 1.35 | 2.24 | 2.09 |
| 54 | 3.12 | O 52% | 2.35 | 1.23 | 1.79 | 1.79 |
| 55 | 3.16 | O 41% | 1.44 | 1.48 | 1.94 | 1.62 |
| 56 | 3.23 | O 52% | 1.65 | 1.83 | 1.90 | 1.79 |
| 57 | 3.27 | O 52% | 2.82 | 1.12 | 2.98 | 2.31 |
| 58 | 3.30 | O 38% | 2.84 | 2.11 | 2.29 | 2.41 |
| 59 | 3.37 | O 39% | 2.89 | 2.16 | 2.19 | 2.41 |
| 60 | 3.44 | O 45% | 1.83 | 2.15 | 2.17 | 2.05 |
| 61 | 3.48 | O 42% | 2.02 | 2.23 | 1.71 | 1.99 |
| 62 | 3.56 | O 48% | 1.57 | 1.97 | 1.92 | 1.82 |
| 63 | 3.63 | O 64% | 2.71 | 1.84 | 3.85 | 2.80 |
| 64 | 3.66 | O 50% | 1.38 | 1.38 | 1.53 | 1.43 |
| 65 | 3.74 | O 65% | 1.31 | 1.15 | 1.57 | 1.34 |
| 66 | 3.85 | O 62% | 1.70 | 1.84 | 2.26 | 1.94 |
| 67 | 4.00 | O 65% | 1.68 | 1.96 | 1.03 | 1.55 |
| 68 | 4.09 | O 60% | 1.61 | 1.92 | 1.69 | 1.74 |
| 69 | 4.13 | O 80% | 1.67 | 1.85 | 1.28 | 1.60 |
| 70 | 4.14 | O 57% | 1.46 | 1.64 | 2.27 | 1.79 |
| 71 | 4.19 | O 63% | 1.74 | 1.98 | 1.60 | 1.77 |
| 72 | 4.22 | O 71% | 2.15 | 1.16 | 1.61 | 1.64 |
| 73 | 4.38 | O 60% | 0.92 | 1.30 | 1.12 | 1.12 |
| 74 | 4.43 | O 68% | 1.28 | 1.17 | 1.18 | 1.21 |
| 75 | 4.50 | O 82% | 1.23 | 1.76 | 2.13 | 1.71 |
| 76 | 4.60 | O 72% | 1.27 | 1.59 | 1.27 | 1.38 |
| 77 | 4.64 | O 71% | 1.54 | 1.77 | 2.43 | 1.91 |
| 78 | 4.71 | O 77% | 1.53 | 1.59 | 1.70 | 1.61 |
| 79 | 4.78 | O 74% | 1.17 | 1.50 | 1.56 | 1.41 |
| 80 | 4.83 | O 80% | 1.56 | 1.11 | 1.05 | 1.24 |
| 81 | 5.04 | O 71% | 1.69 | 1.32 | 1.52 | 1.51 |
| 82 | 5.22 | Na 63% | 0.94 | 1.70 | 2.23 | 1.62 |
| 83 | 5.43 | O 49% | −0.18 | 0.27 | −0.57 | −0.16 |
| 84 | 5.96 | Na 69% | 1.03 | 0.83 | 1.45 | 1.10 |
| 85 | 6.23 | Na 78% | 1.36 | 0.73 | 1.81 | 1.30 |
| 86 | 6.59 | Na 72% | 1.03 | 1.07 | 0.05 | 0.72 |
| 87 | 6.86 | Na 68% | 0.52 | 0.47 | 1.19 | 0.73 |
| 88 | 6.95 | Na 84% | 1.44 | 0.56 | 1.54 | 1.18 |
| 89 | 7.45 | Na 70% | 0.70 | 1.11 | 0.76 | 0.86 |
| 90 | 7.58 | Na 71% | 0.67 | 1.14 | 0.81 | 0.87 |
| 91 | 8.43 | O 96% | 0.16 | 0.21 | 0.31 | 0.23 |
| 92 | 8.58 | O 95% | 0.37 | 0.17 | 0.40 | 0.31 |
| 93 | 8.78 | O 85% | 0.22 | −0.10 | 0.22 | 0.11 |
| 94 | 8.91 | O 90% | 0.60 | 0.01 | 0.29 | 0.30 |
| 95 | 9.16 | O 85% | 0.34 | 0.08 | 0.25 | 0.23 |
| 96 | 9.21 | O 84% | 0.22 | 0.30 | 0.00 | 0.18 |
| 97 | 9.28 | O 83% | 0.34 | 0.05 | 0.53 | 0.31 |
| 98 | 9.40 | O 95% | 0.37 | 0.15 | 0.34 | 0.29 |
| 99 | 9.51 | O 85% | 0.57 | 0.36 | 0.07 | 0.33 |
| 100 | 9.61 | O 89% | 0.38 | 0.31 | 0.26 | 0.32 |
| 101 | 9.72 | O 96% | 0.37 | 0.31 | 0.40 | 0.36 |
| 102 | 9.87 | O 88% | 0.13 | 0.18 | 0.45 | 0.25 |
| 103 | 9.98 | O 96% | 0.15 | 0.27 | 0.33 | 0.25 |
| 104 | 10.07 | O 97% | 0.25 | 0.32 | 0.55 | 0.37 |
| 105 | 10.15 | O 93% | 0.30 | 0.53 | 0.38 | 0.40 |
| 106 | 10.39 | O 84% | 0.39 | 0.28 | 1.11 | 0.59 |
| 107 | 10.61 | O 79% | 0.29 | 0.11 | 0.26 | 0.22 |
| 108 | 10.76 | O 79% | 0.15 | 0.01 | −0.03 | 0.04 |
| 109 | 10.96 | O 79% | 0.21 | 0.30 | 0.30 | 0.27 |
| 110 | 11.05 | O 80% | 0.22 | 0.32 | 0.34 | 0.29 |
| 111 | 11.21 | O 80% | 0.13 | 0.38 | 0.10 | 0.20 |
| 112 | 11.27 | O 79% | 0.21 | 0.37 | 0.36 | 0.31 |
| 113 | 11.88 | O 80% | 0.23 | 0.28 | 0.21 | 0.24 |
| 114 | 12.08 | O 82% | 0.21 | 0.15 | 0.23 | 0.20 |
| 115 | 12.17 | O 90% | 0.26 | 0.32 | 0.21 | 0.26 |
| 116 | 12.49 | O 81% | 0.22 | 0.31 | 0.30 | 0.28 |
| 117 | 12.67 | O 93% | 0.10 | 0.18 | 0.13 | 0.14 |
| 118 | 16.83 | O 77% | 0.12 | 0.18 | 0.14 | 0.15 |
| 119 | 16.86 | O 79% | 0.15 | 0.14 | 0.20 | 0.16 |
| 120 | 17.14 | O 78% | 0.00 | 0.06 | 0.13 | 0.06 |
| 121 | 21.59 | O 78% | 0.20 | 0.42 | 0.18 | 0.27 |
| 122 | 21.74 | O 78% | 0.25 | 0.28 | 0.37 | 0.30 |
| 123 | 21.81 | O 79% | 0.36 | 0.43 | 0.53 | 0.44 |
| 124 | 22.07 | O 78% | 0.25 | 0.25 | 0.17 | 0.22 |
| 125 | 22.30 | O 78% | 0.34 | 0.37 | 0.46 | 0.39 |
| 126 | 22.72 | O 78% | 0.41 | 0.35 | 0.39 | 0.38 |
| 127 | 23.36 | O 66% | 0.34 | 0.43 | 0.42 | 0.40 |
| 128 | 23.58 | O 69% | 0.14 | 0.12 | 0.13 | 0.13 |
| 129 | 23.91 | O 68% | 0.34 | 0.33 | 0.30 | 0.32 |
| 130 | 23.96 | O 72% | 0.27 | 0.14 | 0.31 | 0.24 |
| 131 | 24.04 | O 70% | 0.19 | 0.21 | 0.26 | 0.22 |
| 132 | 24.17 | O 71% | 0.25 | 0.21 | 0.28 | 0.25 |
| 133 | 24.45 | O 92% | 0.29 | 0.20 | 0.26 | 0.25 |
| 134 | 24.46 | O 92% | 0.35 | 0.18 | 0.25 | 0.26 |
| 135 | 24.48 | O 98% | 0.27 | 0.24 | 0.32 | 0.27 |
| 136 | 24.61 | O 78% | 0.27 | 0.27 | 0.36 | 0.30 |
| 137 | 24.74 | O 98% | 0.24 | 0.30 | 0.31 | 0.28 |
| 138 | 24.95 | O 98% | 0.37 | 0.31 | 0.34 | 0.34 |
| 139 | 24.99 | O 79% | 0.29 | 0.27 | 0.45 | 0.34 |
| 140 | 25.12 | O 76% | 0.26 | 0.34 | 0.35 | 0.32 |
| 141 | 27.61 | O 100% | 0.17 | 0.21 | 0.33 | 0.24 |
| 142 | 29.85 | O 56% | 0.37 | 0.26 | 0.33 | 0.32 |
| 143 | 30.50 | O 54% | 0.05 | 0.22 | 0.29 | 0.19 |
| 144 | 30.65 | O 54% | 0.18 | 0.18 | 0.30 | 0.22 |

Over the whole mesh, with the branches numbered by frequency at each wave vector:

| Branch | Range (THz) | Mean γ | Its standard deviation | Heat capacity at 300 K (k) | Mostly |
| --- | --- | --- | --- | --- | --- |
| 1 | 0.27i to 0.68 | 0.59 | 6.43 | 0.947 | Cs 71% |
| 2 | 0.14 to 0.80 | 2.20 | 1.35 | 0.999 | Cs 73% |
| 3 | 0.31 to 0.88 | 1.80 | 1.04 | 0.999 | Cs 74% |
| 4 | 0.63 to 0.95 | 1.88 | 1.04 | 0.998 | Cs 75% |
| 5 | 0.81 to 1.03 | 1.94 | 0.70 | 0.998 | Cs 78% |
| 6 | 0.93 to 1.07 | 2.07 | 0.56 | 0.998 | Cs 80% |
| 7 | 1.00 to 1.14 | 2.04 | 0.45 | 0.998 | Cs 81% |
| 8 | 1.06 to 1.17 | 2.03 | 0.39 | 0.997 | Cs 83% |
| 9 | 1.11 to 1.22 | 2.01 | 0.39 | 0.997 | Cs 84% |
| 10 | 1.16 to 1.26 | 1.91 | 0.36 | 0.997 | Cs 85% |
| 11 | 1.21 to 1.30 | 1.87 | 0.37 | 0.997 | Cs 85% |
| 12 | 1.25 to 1.35 | 1.88 | 0.39 | 0.996 | Cs 85% |
| 13 | 1.31 to 1.38 | 1.97 | 0.31 | 0.996 | Cs 86% |
| 14 | 1.35 to 1.43 | 1.98 | 0.28 | 0.996 | Cs 86% |
| 15 | 1.39 to 1.46 | 1.99 | 0.28 | 0.996 | Cs 86% |
| 16 | 1.43 to 1.50 | 1.96 | 0.28 | 0.995 | Cs 86% |
| 17 | 1.46 to 1.54 | 1.83 | 0.22 | 0.995 | Cs 85% |
| 18 | 1.50 to 1.57 | 1.82 | 0.23 | 0.995 | Cs 85% |
| 19 | 1.54 to 1.61 | 1.81 | 0.21 | 0.995 | Cs 85% |
| 20 | 1.57 to 1.64 | 1.72 | 0.23 | 0.995 | Cs 85% |
| 21 | 1.60 to 1.68 | 1.75 | 0.20 | 0.994 | Cs 85% |
| 22 | 1.65 to 1.72 | 1.77 | 0.20 | 0.994 | Cs 84% |
| 23 | 1.67 to 1.75 | 1.77 | 0.22 | 0.994 | Cs 86% |
| 24 | 1.70 to 1.78 | 1.72 | 0.20 | 0.994 | Cs 85% |
| 25 | 1.74 to 1.81 | 1.70 | 0.23 | 0.993 | Cs 85% |
| 26 | 1.78 to 1.84 | 1.66 | 0.26 | 0.993 | Cs 84% |
| 27 | 1.81 to 1.88 | 1.65 | 0.18 | 0.993 | Cs 85% |
| 28 | 1.84 to 1.91 | 1.61 | 0.19 | 0.993 | Cs 85% |
| 29 | 1.87 to 1.95 | 1.58 | 0.21 | 0.992 | Cs 84% |
| 30 | 1.91 to 1.99 | 1.58 | 0.17 | 0.992 | Cs 84% |
| 31 | 1.95 to 2.03 | 1.52 | 0.15 | 0.992 | Cs 83% |
| 32 | 1.96 to 2.07 | 1.54 | 0.15 | 0.991 | Cs 83% |
| 33 | 2.00 to 2.11 | 1.52 | 0.16 | 0.991 | Cs 83% |
| 34 | 2.03 to 2.15 | 1.54 | 0.16 | 0.991 | Cs 83% |
| 35 | 2.05 to 2.18 | 1.57 | 0.18 | 0.990 | Cs 83% |
| 36 | 2.14 to 2.22 | 1.65 | 0.15 | 0.990 | Cs 83% |
| 37 | 2.16 to 2.26 | 1.61 | 0.17 | 0.990 | Cs 83% |
| 38 | 2.20 to 2.32 | 1.66 | 0.16 | 0.989 | Cs 83% |
| 39 | 2.24 to 2.36 | 1.68 | 0.16 | 0.989 | Cs 81% |
| 40 | 2.29 to 2.40 | 1.64 | 0.17 | 0.988 | Cs 82% |
| 41 | 2.33 to 2.46 | 1.69 | 0.16 | 0.988 | Cs 79% |
| 42 | 2.40 to 2.51 | 1.64 | 0.19 | 0.987 | Cs 77% |
| 43 | 2.46 to 2.56 | 1.63 | 0.16 | 0.987 | Cs 73% |
| 44 | 2.49 to 2.62 | 1.77 | 0.18 | 0.986 | Cs 70% |
| 45 | 2.53 to 2.70 | 1.89 | 0.14 | 0.985 | Cs 67% |
| 46 | 2.62 to 2.76 | 1.88 | 0.15 | 0.985 | Cs 61% |
| 47 | 2.69 to 2.81 | 2.00 | 0.16 | 0.984 | Cs 54% |
| 48 | 2.77 to 2.89 | 2.01 | 0.15 | 0.983 | Cs 50% |
| 49 | 2.81 to 2.93 | 1.96 | 0.12 | 0.983 | Cs 48% |
| 50 | 2.85 to 3.01 | 2.04 | 0.17 | 0.982 | Cs 45% |
| 51 | 2.89 to 3.06 | 1.91 | 0.23 | 0.981 | O 43% |
| 52 | 3.01 to 3.09 | 1.76 | 0.25 | 0.980 | O 47% |
| 53 | 3.04 to 3.16 | 1.75 | 0.19 | 0.980 | O 44% |
| 54 | 3.09 to 3.23 | 1.79 | 0.18 | 0.979 | O 47% |
| 55 | 3.16 to 3.28 | 1.85 | 0.14 | 0.978 | O 46% |
| 56 | 3.20 to 3.32 | 1.98 | 0.18 | 0.977 | O 46% |
| 57 | 3.26 to 3.37 | 2.13 | 0.25 | 0.977 | O 44% |
| 58 | 3.32 to 3.45 | 2.14 | 0.20 | 0.976 | O 47% |
| 59 | 3.36 to 3.53 | 2.02 | 0.18 | 0.975 | O 46% |
| 60 | 3.44 to 3.57 | 1.92 | 0.13 | 0.974 | O 49% |
| 61 | 3.49 to 3.64 | 1.80 | 0.19 | 0.973 | O 50% |
| 62 | 3.56 to 3.69 | 1.87 | 0.27 | 0.972 | O 55% |
| 63 | 3.61 to 3.76 | 1.98 | 0.34 | 0.971 | O 62% |
| 64 | 3.66 to 3.84 | 1.73 | 0.23 | 0.970 | O 57% |
| 65 | 3.74 to 3.93 | 1.64 | 0.20 | 0.969 | O 60% |
| 66 | 3.85 to 4.01 | 1.73 | 0.14 | 0.967 | O 63% |
| 67 | 3.96 to 4.11 | 1.72 | 0.14 | 0.966 | O 60% |
| 68 | 4.07 to 4.15 | 1.70 | 0.12 | 0.965 | O 64% |
| 69 | 4.12 to 4.20 | 1.75 | 0.12 | 0.964 | O 67% |
| 70 | 4.14 to 4.27 | 1.63 | 0.14 | 0.963 | O 67% |
| 71 | 4.18 to 4.30 | 1.51 | 0.12 | 0.962 | O 68% |
| 72 | 4.23 to 4.36 | 1.47 | 0.12 | 0.961 | O 69% |
| 73 | 4.33 to 4.43 | 1.38 | 0.12 | 0.960 | O 69% |
| 74 | 4.41 to 4.53 | 1.40 | 0.09 | 0.959 | O 69% |
| 75 | 4.50 to 4.59 | 1.54 | 0.10 | 0.957 | O 75% |
| 76 | 4.57 to 4.67 | 1.60 | 0.21 | 0.956 | O 71% |
| 77 | 4.62 to 4.71 | 1.49 | 0.21 | 0.955 | O 72% |
| 78 | 4.69 to 4.76 | 1.45 | 0.15 | 0.954 | O 72% |
| 79 | 4.74 to 4.84 | 1.36 | 0.16 | 0.953 | O 72% |
| 80 | 4.84 to 4.97 | 1.40 | 0.17 | 0.950 | O 75% |
| 81 | 4.95 to 5.12 | 1.32 | 0.13 | 0.948 | O 70% |
| 82 | 5.22 to 5.37 | 1.54 | 0.27 | 0.942 | Na 58% |
| 83 | 5.38 to 5.58 | 0.07 | 0.26 | 0.939 | O 48% |
| 84 | 5.91 to 6.09 | 1.07 | 0.05 | 0.928 | Na 70% |
| 85 | 6.21 to 6.33 | 1.26 | 0.05 | 0.920 | Na 78% |
| 86 | 6.51 to 6.66 | 0.70 | 0.02 | 0.913 | Na 73% |
| 87 | 6.84 to 6.94 | 0.89 | 0.13 | 0.905 | Na 69% |
| 88 | 6.92 to 7.03 | 1.00 | 0.11 | 0.903 | Na 79% |
| 89 | 7.45 to 7.56 | 0.86 | 0.21 | 0.888 | Na 69% |
| 90 | 7.57 to 7.71 | 0.83 | 0.22 | 0.885 | Na 70% |
| 91 | 8.38 to 8.45 | 0.20 | 0.04 | 0.862 | O 94% |
| 92 | 8.52 to 8.60 | 0.30 | 0.02 | 0.857 | O 95% |
| 93 | 8.68 to 8.80 | 0.16 | 0.06 | 0.852 | O 88% |
| 94 | 8.84 to 8.99 | 0.21 | 0.06 | 0.846 | O 88% |
| 95 | 9.01 to 9.19 | 0.24 | 0.04 | 0.840 | O 84% |
| 96 | 9.14 to 9.26 | 0.22 | 0.02 | 0.838 | O 85% |
| 97 | 9.27 to 9.34 | 0.26 | 0.04 | 0.834 | O 86% |
| 98 | 9.40 to 9.53 | 0.30 | 0.03 | 0.828 | O 92% |
| 99 | 9.51 to 9.63 | 0.31 | 0.02 | 0.826 | O 90% |
| 100 | 9.59 to 9.72 | 0.31 | 0.03 | 0.823 | O 92% |
| 101 | 9.69 to 9.79 | 0.31 | 0.03 | 0.820 | O 93% |
| 102 | 9.75 to 9.88 | 0.28 | 0.02 | 0.817 | O 94% |
| 103 | 9.84 to 9.98 | 0.28 | 0.03 | 0.814 | O 96% |
| 104 | 9.94 to 10.09 | 0.31 | 0.03 | 0.810 | O 93% |
| 105 | 10.12 to 10.20 | 0.43 | 0.02 | 0.806 | O 93% |
| 106 | 10.39 to 10.47 | 0.50 | 0.05 | 0.797 | O 83% |
| 107 | 10.48 to 10.61 | 0.22 | 0.03 | 0.793 | O 80% |
| 108 | 10.60 to 10.77 | 0.08 | 0.02 | 0.788 | O 81% |
| 109 | 10.91 to 11.01 | 0.24 | 0.02 | 0.779 | O 80% |
| 110 | 11.02 to 11.08 | 0.27 | 0.02 | 0.776 | O 80% |
| 111 | 11.10 to 11.21 | 0.22 | 0.02 | 0.772 | O 80% |
| 112 | 11.22 to 11.29 | 0.32 | 0.01 | 0.769 | O 78% |
| 113 | 11.88 to 11.99 | 0.25 | 0.01 | 0.745 | O 83% |
| 114 | 12.04 to 12.16 | 0.22 | 0.03 | 0.739 | O 84% |
| 115 | 12.12 to 12.22 | 0.25 | 0.02 | 0.736 | O 88% |
| 116 | 12.49 to 12.62 | 0.26 | 0.04 | 0.722 | O 83% |
| 117 | 12.64 to 12.70 | 0.16 | 0.03 | 0.718 | O 92% |
| 118 | 16.80 to 16.85 | 0.14 | 0.01 | 0.565 | O 77% |
| 119 | 16.85 to 16.89 | 0.17 | 0.02 | 0.563 | O 79% |
| 120 | 17.13 to 17.18 | 0.06 | 0.00 | 0.553 | O 78% |
| 121 | 21.60 to 21.77 | 0.31 | 0.05 | 0.399 | O 78% |
| 122 | 21.75 to 21.86 | 0.36 | 0.05 | 0.396 | O 78% |
| 123 | 21.81 to 22.05 | 0.32 | 0.07 | 0.392 | O 78% |
| 124 | 21.98 to 22.25 | 0.34 | 0.04 | 0.386 | O 78% |
| 125 | 22.23 to 22.47 | 0.32 | 0.03 | 0.379 | O 78% |
| 126 | 22.73 to 22.98 | 0.36 | 0.02 | 0.363 | O 78% |
| 127 | 23.37 to 23.57 | 0.31 | 0.07 | 0.345 | O 68% |
| 128 | 23.56 to 23.87 | 0.22 | 0.06 | 0.340 | O 70% |
| 129 | 23.88 to 23.99 | 0.28 | 0.03 | 0.333 | O 70% |
| 130 | 23.98 to 24.21 | 0.26 | 0.02 | 0.330 | O 70% |
| 131 | 24.05 to 24.30 | 0.23 | 0.02 | 0.325 | O 72% |
| 132 | 24.18 to 24.46 | 0.25 | 0.02 | 0.321 | O 82% |
| 133 | 24.41 to 24.49 | 0.26 | 0.01 | 0.319 | O 91% |
| 134 | 24.46 to 24.55 | 0.26 | 0.01 | 0.317 | O 91% |
| 135 | 24.48 to 24.64 | 0.29 | 0.02 | 0.316 | O 86% |
| 136 | 24.57 to 24.75 | 0.29 | 0.02 | 0.313 | O 84% |
| 137 | 24.74 to 24.82 | 0.28 | 0.01 | 0.311 | O 95% |
| 138 | 24.94 to 24.99 | 0.33 | 0.00 | 0.305 | O 96% |
| 139 | 24.97 to 25.19 | 0.34 | 0.03 | 0.302 | O 79% |
| 140 | 25.11 to 25.47 | 0.31 | 0.02 | 0.296 | O 75% |
| 141 | 27.61 to 27.63 | 0.24 | 0.00 | 0.241 | O 100% |
| 142 | 29.84 to 30.21 | 0.32 | 0.01 | 0.193 | O 56% |
| 143 | 30.51 to 30.65 | 0.18 | 0.02 | 0.183 | O 54% |
| 144 | 30.60 to 30.93 | 0.23 | 0.02 | 0.179 | O 55% |

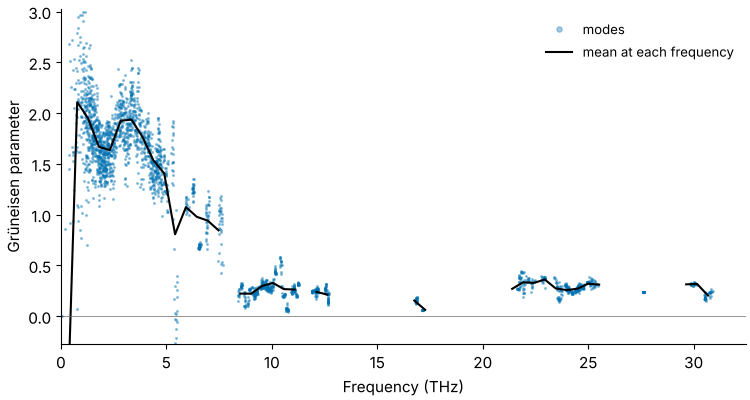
The volume Grüneisen parameters of 2,500 modes of S256 picked at random from the mesh, of which 27 lie outside the plot. A positive one softens as the crystal swells. Modes with a negative one hold 0.6% of the heat capacity at 300 K.

#### Expansion to first order

Warming at a fixed cell builds up a thermal pressure, positive in compression, whose slope with temperature is Σ c·γᵢ/V over the modes, where c is a mode's heat capacity. Letting the cell yield turns that into α = S·Σ c·γ/V. At 300 K, Cv = 2.4716 k per atom and V = 21.342 Å³ per atom, so Cv/V = 1.5989 MPa/K.

| Direction | γ, weighted by heat capacity | Thermal pressure's slope (MPa/K) | α (10⁻⁶/K) |
| --- | --- | --- | --- |
| xx | 1.457 | 2.330 | 44.42 |
| yy | 1.118 | 1.787 | 10.17 |
| zz | 1.333 | 2.131 | 8.72 |
| yz | −0.131 | −0.210 | −12.57 |
| xz | −0.127 | −0.204 | −13.05 |
| xy | −0.331 | −0.530 | −38.37 |

The first three add up to a volume coefficient of 63.3×10⁻⁶/K, and the shears are engineering strains. The tensor's principal values are −4.0, 14.1, 53.3×10⁻⁶/K. Zero-point motion alone swells the static cell by 0.66% in volume. The heat capacity at constant pressure adds T·V·α·C·α, which is 0.0769 k per atom at 300 K.

| T (K) | γ = αBV/Cv | α along a (10⁻⁶/K) | along b | along c | α volume | Volume over the static one (%) | Cp (J/(K mol of atoms)) |
| --- | --- | --- | --- | --- | --- | --- | --- |
| 30 | 1.620 | 20.72 | 0.62 | −1.55 | 20.96 | 0.686 | 5.118 |
| 40 | 1.630 | 26.74 | 1.45 | 0.24 | 29.40 | 0.711 | 7.145 |
| 50 | 1.624 | 30.88 | 2.46 | 1.80 | 36.02 | 0.744 | 8.799 |
| 75 | 1.572 | 36.74 | 4.68 | 4.16 | 46.58 | 0.849 | 11.793 |
| 100 | 1.505 | 39.62 | 6.12 | 5.31 | 52.29 | 0.973 | 13.872 |
| 125 | 1.444 | 41.24 | 7.06 | 5.97 | 55.70 | 1.108 | 15.445 |
| 150 | 1.393 | 42.25 | 7.69 | 6.40 | 57.91 | 1.251 | 16.692 |
| 200 | 1.315 | 43.40 | 8.51 | 6.96 | 60.61 | 1.548 | 18.603 |
| 250 | 1.258 | 44.03 | 9.03 | 7.33 | 62.23 | 1.855 | 20.049 |
| 300 | 1.217 | 44.42 | 9.39 | 7.61 | 63.32 | 2.169 | 21.190 |
| 350 | 1.186 | 44.68 | 9.65 | 7.82 | 64.10 | 2.488 | 22.103 |
| 400 | 1.163 | 44.87 | 9.84 | 7.99 | 64.67 | 2.810 | 22.841 |
| 450 | 1.146 | 45.01 | 9.99 | 8.12 | 65.11 | 3.134 | 23.447 |
| 500 | 1.133 | 45.11 | 10.10 | 8.23 | 65.45 | 3.461 | 23.951 |
| 600 | 1.114 | 45.26 | 10.26 | 8.38 | 65.93 | 4.118 | 24.747 |

Under 30 K the mesh is too coarse for the few modes that count. By 700 K the strain from warming has passed 1.7% in the mean or 3% in one direction, and a theory of first order gives no value.

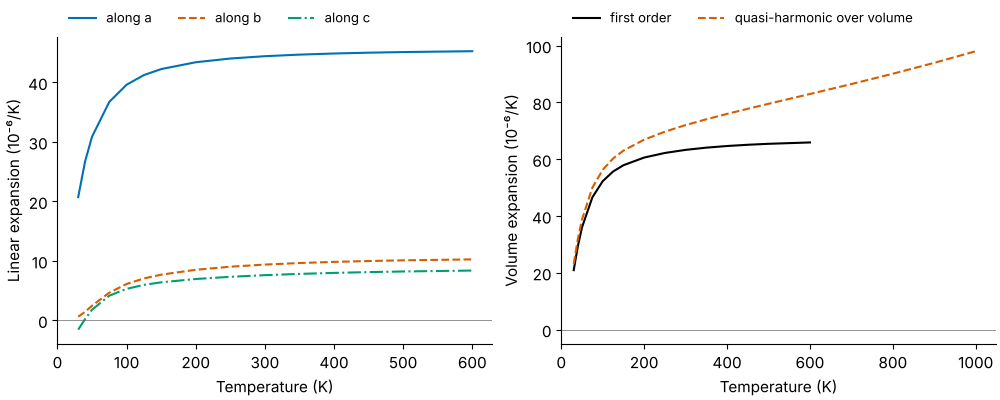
The coefficients of thermal expansion of S256, along the conventional cell's axes to first order (left) and of its volume (right). The first-order curves end before the strain from warming passes 1.7% in the mean or 3% in one direction. The quasi-harmonic curve ends where its least free energy leaves the volumes in the fit, or at 1,000 K.

#### The quasi-harmonic approximation over volume

At each of these volumes the cell's shape and the atoms were relaxed in the static potential, and the phonons were calculated again. Energies are in meV per atom, the static one being measured from the static minimum.

| Change (%) | Volume (Å³/atom) | Static energy | Static pressure (GPa) | Lowest mode (THz) | Mean (THz) | Phonons' free energy at 0 K | 300 K | 600 K | 900 K | In the fit |
| --- | --- | --- | --- | --- | --- | --- | --- | --- | --- | --- |
| −3.5 | 20.595 | 2.75 | 1.234 | 0.04 | 8.451 | 52.43 | −3.20 | −129.34 | −292.98 | yes |
| −2.0 | 20.916 | 0.86 | 0.665 | 0.07i | 8.377 | 51.97 | −4.60 | −131.98 | −296.90 | yes |
| −1.0 | 21.129 | 0.21 | 0.319 | 0.21i | 8.329 | 51.67 | −5.55 | −133.77 | −299.52 | yes |
| 0.0 | 21.342 | 0.00 | 0.000 | 0.26i | 8.285 | 51.39 | −6.44 | −135.44 | −302.01 | yes |
| 1.0 | 21.556 | 0.20 | −0.297 | 0.16i | 8.241 | 51.13 | −7.36 | −137.22 | −304.66 | yes |
| 2.0 | 21.769 | 0.78 | −0.574 | 0.01 | 8.200 | 50.87 | −8.23 | −138.89 | −307.14 | yes |
| 3.5 | 22.089 | 2.32 | −0.953 | 0.06i | 8.137 | 50.48 | −9.63 | −141.57 | −311.12 | yes |
| 5.0 | 22.410 | 4.56 | −1.290 | 0.06i | 8.080 | 50.12 | −10.97 | −144.14 | −314.94 | yes |
| 7.0 | 22.836 | 8.52 | −1.670 | 0.08i | 8.010 | 49.69 | −12.62 | −147.30 | −319.65 | yes |
| 9.5 | 23.370 | 14.71 | −2.031 | 0.08i | 7.935 | 49.22 | −14.55 | −151.02 | −325.19 | yes |

Modes that are imaginary or under 0.1 THz are left out of the sums, and take their entropy with them. So the fit uses the longest run of volumes round the static one in which a real lowest mode keeps a third of its frequency, the share that is left out changes by under 0.05%, the cell relaxed, and the results lie on smooth curves.

The static energy is fitted by a third-order Birch–Murnaghan curve, which gives the calculated pressures within 0.03 GPa, and the phonons' free energy by a parabola, which misses it at 300 K by at most 0.068 meV per atom. Their sum F is least at the equilibrium volume. There B = V·∂²F/∂V², α = (∂s/∂V)/B with s the entropy, and Cp = Cv + T·V·B·α².

| T (K) | Volume (Å³/atom) | B (GPa) | α volume (10⁻⁶/K) | The same to first order | Cp (J/(K mol of atoms)) |
| --- | --- | --- | --- | --- | --- |
| 0 | 21.4833 | 30.4 | 0.0 | 0.0 | 0.000 |
| 50 | 21.5027 | 30.2 | 38.8 | 36.0 | 8.884 |
| 75 | 21.5270 | 29.9 | 50.0 | 46.6 | 11.858 |
| 100 | 21.5554 | 29.7 | 56.3 | 52.3 | 13.918 |
| 125 | 21.5873 | 29.4 | 60.3 | 55.7 | 15.474 |
| 150 | 21.6206 | 29.1 | 63.1 | 57.9 | 16.708 |
| 200 | 21.6907 | 28.6 | 66.9 | 60.6 | 18.600 |
| 250 | 21.7656 | 28.0 | 69.7 | 62.2 | 20.034 |
| 300 | 21.8426 | 27.4 | 72.0 | 63.3 | 21.167 |
| 350 | 21.9223 | 26.9 | 74.1 | 64.1 | 22.075 |
| 400 | 22.0049 | 26.3 | 76.0 | 64.7 | 22.813 |
| 450 | 22.0895 | 25.7 | 77.8 | 65.1 | 23.422 |
| 500 | 22.1769 | 25.1 | 79.5 | 65.5 | 23.933 |
| 600 | 22.3579 | 24.0 | 83.0 | 65.9 | 24.756 |
| 700 | 22.5480 | 22.8 | 86.5 | none | 25.411 |
| 800 | 22.7477 | 21.7 | 90.1 | none | 25.972 |
| 900 | 22.9579 | 20.6 | 94.0 | none | 26.482 |
| 1000 | 23.1799 | 19.5 | 98.1 | none | 26.969 |

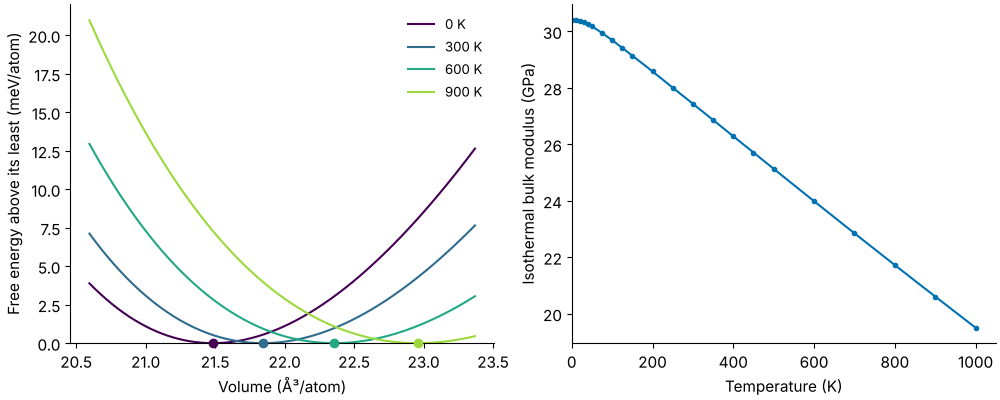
The fitted quasi-harmonic free energy of S256 against volume, each curve measured from its own lowest value, with a dot on each minimum that lies inside the range (left). The bulk modulus is the curvature at the minimum (right).

#### Error bars

The first-order calculation was repeated with a supercell of 864 atoms, a mesh of 6×6×4 and strains of ±1.0%. Its lowest mode is 0.14i THz. At 300 K the two runs give the following.

| Run | α along a (10⁻⁶/K) | along b | along c | α volume | γ = αBV/Cv | Static B (GPa) | Cp (J/(K mol of atoms)) | Entropy (J/(K mol of atoms)) |
| --- | --- | --- | --- | --- | --- | --- | --- | --- |
| Main | 44.42 | 9.39 | 7.61 | 63.32 | 1.22 | 30.73 | 21.19 | 33.10 |
| Repeated | 36.18 | 13.22 | 15.79 | 65.59 | 1.26 | 30.80 | 21.15 | 33.13 |

The fit over volume was repeated without an outer volume.

| Fit | B (GPa) | α volume (10⁻⁶/K) |
| --- | --- | --- |
| All volumes | 27.44 | 72.04 |
| Without the smallest | 27.66 | 71.91 |
| Without the largest | 27.16 | 73.42 |

| Value | Source | Arithmetic | Change |
| --- | --- | --- | --- |
| Volume expansion, first order (10⁻⁶/K) | supercell, mesh and strain | 65.59 − 63.32 | 2.27 |
| Volume expansion, first order (10⁻⁶/K) | the two theories | 72.04 − 63.32 | 8.72 |
| Volume expansion, quasi-harmonic over volume (10⁻⁶/K) | the two theories | 63.32 − 72.04 | −8.72 |
| Volume expansion, quasi-harmonic over volume (10⁻⁶/K) | the fit's range | 73.42 − 72.04 | 1.38 |
| Grüneisen parameter, αBV/Cv | supercell, mesh and strain | 1.26 − 1.22 | 0.04 |
| Grüneisen parameter, αBV/Cv | the two theories | 8.72 × 0.0192, which is BV/Cv in 10⁶ K | 0.17 |
| Cp (J/(K mol of atoms)) | supercell, mesh and strain | 21.15 − 21.19 | −0.04 |
| Cp (J/(K mol of atoms)) | the expansion's bar | 2 × 9.01/71.40 × 0.64, which is Cp − Cv; 71.40 is the sum of the principal expansions without their signs | 0.16 |
| Vibrational entropy (J/(K mol of atoms)) | supercell, mesh and strain | 33.13 − 33.10 | 0.03 |
| Static bulk modulus (GPa) | supercell, mesh and strain | 30.80 − 30.73 | 0.07 |
| Bulk modulus, quasi-harmonic over volume (GPa) | the fit's range | 27.16 − 27.44 | −0.28 |

A value's bar is the root of the sum of the squares of its changes, and at least one in the last place that is printed.

### The polymorph's values

| At 300 K | Value | Error bar | The bar covers |
| --- | --- | --- | --- |
| Volume expansion, first order (10⁻⁶/K) | 63.3 | ±9.0 | supercell, mesh and strain; the two theories |
| Volume expansion, quasi-harmonic over volume (10⁻⁶/K) | 72.0 | ±8.8 | the two theories; the fit's range |
| Grüneisen parameter, αBV/Cv | 1.22 | ±0.17 | supercell, mesh and strain; the two theories |
| Cp (J/(K mol of atoms)) | 21.19 | ±0.16 | supercell, mesh and strain; the expansion's bar |
| Vibrational entropy (J/(K mol of atoms)) | 33.10 | ±0.03 | supercell, mesh and strain |
| Static bulk modulus (GPa) | 30.7 | ±0.1 | supercell, mesh and strain |
| Bulk modulus, quasi-harmonic over volume (GPa) | 27.4 | ±0.3 | the fit's range |
| Cp (J/(g K)) | 0.358 | ±0.003 | supercell, mesh and strain; the expansion's bar |
| Debye temperature of the hot limit, from the mean square frequency (K) | 724 | not calculated | nothing |

The linear expansion of S256 at 300 K, to first order and in 10⁻⁶/K, is:

| Run | Along a | Along b | Along c | Least principal value | Middle | Greatest |
| --- | --- | --- | --- | --- | --- | --- |
| Main | 44.4 | 9.4 | 7.6 | −4.0 | 14.1 | 53.3 |
| Repeated with other settings | 36.2 | 13.2 | 15.8 | 6.3 | 18.2 | 41.1 |

As a test, six supercells were drawn from the harmonic phonons' own distribution of displacements, with zero-point motion. This is the rms force that the harmonic constants miss in them, as a share of the whole, at the first of 100, 300 and 600 K where it passes 40%. The test's supercell is smaller than the phonons', and has harmonic constants of its own. A large share need not shift an element's mean frequency much.

| T (K) | All atoms of S256 | O | Na | P | V | As | Nb | Cs |
| --- | --- | --- | --- | --- | --- | --- | --- | --- |
| 300 | 36% | 43% | 40% | 22% | 20% | 24% | 29% | 38% |
| 600 | 54% | 63% | 53% | 33% | 29% | 35% | 36% | 56% |

No bar covers anharmonicity beyond the quasi-harmonic level or the functional's error. With the force constants interpolated between the supercell's own wave vectors, S256 has imaginary modes down to 0.31i THz, which are left out of any sum that meets them. At q = (0, 1/2, 0) in the conventional cell's reciprocal axes, interpolation gives 0.31i THz, and a supercell that holds that wave vector gives 0.21i THz. So the potential has a weak instability there, and values that hang on the lowest modes are unsure. In S256 54% of the rms force at 600 K isn't harmonic, so its values at that temperature and above are rough. For O in S256 43% of the rms force isn't harmonic at 300 K, so that element's motion is rough from there. No separate long-range electric term is added to the phonons, so the splitting of longitudinal from transverse optical modes is missing at Γ and rough near it. Values above room temperature assume that the phase survives.

## Thermal conductivity of the lattice of polymorph S256

The phonons here are calculated in the learned interatomic potential that was used for the structure search.

Phonons carry heat in two ways. Each mode travels as a particle until it is scattered, which gives κ = Σ c·v·v·τ/V from its heat capacity c, group velocity v and lifetime τ. Where branches lie closer together than their widths, heat also passes between them like a wave. That second part, the coherence, comes from the terms of the Green–Kubo formula that join two different branches at one wave vector, each weighted by a Lorentzian of their difference in frequency with the sum of their widths. It is negligible in simple crystals, but its share grows with temperature, and it can dominate in large or soft cells. Both need the modes' widths, and so the cubic part of the energy.

### Polymorph S256

The structure (48 atoms in the primitive cell) is at rest in the potential, and its harmonic constants come from a supercell of 1872 atoms.

#### How anharmonic it is

Six supercells were drawn at each temperature from the harmonic phonons' own distribution of displacements, with zero-point motion and without modes under 0.3 THz. The measure is the rms of the force that the harmonic constants miss, over the rms of the whole force. The test's supercell is smaller than the phonons', and has harmonic constants of its own. Perturbation theory is taken here to be rough where that passes 0.4.

| T (K) | All atoms | O | Na | P | V | As | Nb | Cs |
| --- | --- | --- | --- | --- | --- | --- | --- | --- |
| 100 | 0.201 | 0.211 | 0.297 | 0.190 | 0.184 | 0.185 | 0.187 | 0.240 |
| 300 | 0.355 | 0.427 | 0.398 | 0.218 | 0.201 | 0.240 | 0.287 | 0.384 |
| 600 | 0.538 | 0.629 | 0.531 | 0.326 | 0.289 | 0.349 | 0.363 | 0.556 |

#### Third-order force constants

Each atom of the primitive cell was moved by ±0.03 Å along each axis, together with each atom within 6.15 Å of it, in a supercell of 192 atoms. That took 76,104 supercells. From the force F on a third atom, Φ = −[F(+,+) − F(+,−) − F(−,+) + F(−,−)]/(4h²), where h is the step. The constants were kept for the 44,106 ordered sets of three atoms, the first in the primitive cell, that all lie within that range of one another. They should not depend on the order of the three, and averaging over the orders changed them by 0.31%. They should also sum to zero over any one atom, since moving the whole crystal costs nothing. The cut-off breaks that rule slightly, and restoring it changed them by 0.36%.

#### Widths

A mode decays into two others, or merges with one, at a rate given by the golden rule, and its width is that rate over 2π. The sum runs over a mesh of 90 wave vectors, of which 46 are distinct, with tetrahedra for the conservation of energy. Natural isotopes add a width that doesn't depend on temperature. Widths here are full widths in THz, and a lifetime is τ = 1/(2π × width). These are the optical modes at Γ. The rule fails for a mode that is wider than its frequency, and overstates the isotopes' width in a flat branch. No separate long-range electric term is added to the phonons, so the splitting of longitudinal from transverse optical modes is missing at Γ and rough near it.

| Mode | THz | Width at 100 K | 300 K | 600 K | From isotopes | Lifetime at 300 K (ps) |
| --- | --- | --- | --- | --- | --- | --- |
| 4 | 0.62 | 0.2391 | overdamped | overdamped | 0.0000 | overdamped |
| 5 | 0.95 | 0.0754 | 0.2380 | 0.4785 | 0.0000 | 0.669 |
| 6 | 1.01 | 0.0568 | 0.1810 | 0.3645 | 0.0000 | 0.879 |
| 7 | 1.02 | 0.0751 | 0.2409 | 0.4855 | 0.0000 | 0.661 |
| 8 | 1.08 | 0.0347 | 0.1125 | 0.2269 | 0.0000 | 1.41 |
| 9 | 1.15 | 0.0491 | 0.1563 | 0.3146 | 0.0000 | 1.02 |
| 10 | 1.21 | 0.0504 | 0.1593 | 0.3203 | 0.0000 | 0.999 |
| 11 | 1.24 | 0.0427 | 0.1355 | 0.2726 | 0.0000 | 1.17 |
| 12 | 1.30 | 0.0626 | 0.1978 | 0.3976 | 0.0000 | 0.805 |
| 13 | 1.33 | 0.0466 | 0.1487 | 0.2992 | 0.0000 | 1.07 |
| 14 | 1.40 | 0.0553 | 0.1744 | 0.3506 | 0.0000 | 0.913 |
| 15 | 1.44 | 0.0633 | 0.1966 | 0.3946 | 0.0000 | 0.810 |
| 16 | 1.46 | 0.0447 | 0.1407 | 0.2829 | 0.0000 | 1.13 |
| 17 | 1.47 | 0.0447 | 0.1422 | 0.2861 | 0.0000 | 1.12 |
| 18 | 1.52 | 0.0437 | 0.1388 | 0.2793 | 0.0000 | 1.15 |
| 19 | 1.53 | 0.0549 | 0.1720 | 0.3456 | 0.0000 | 0.925 |
| 20 | 1.61 | 0.0450 | 0.1417 | 0.2848 | 0.0000 | 1.12 |
| 21 | 1.65 | 0.0487 | 0.1540 | 0.3097 | 0.0000 | 1.03 |
| 22 | 1.67 | 0.0503 | 0.1596 | 0.3210 | 0.0000 | 0.997 |
| 23 | 1.72 | 0.0520 | 0.1647 | 0.3314 | 0.0000 | 0.966 |
| 24 | 1.73 | 0.0534 | 0.1694 | 0.3409 | 0.0000 | 0.939 |
| 25 | 1.78 | 0.0661 | 0.2055 | 0.4126 | 0.0000 | 0.774 |
| 26 | 1.83 | 0.0633 | 0.1975 | 0.3967 | 0.0000 | 0.806 |
| 27 | 1.85 | 0.0538 | 0.1705 | 0.3431 | 0.0000 | 0.933 |
| 28 | 1.90 | 0.0390 | 0.1239 | 0.2492 | 0.0000 | 1.28 |
| 29 | 1.92 | 0.0456 | 0.1433 | 0.2880 | 0.0000 | 1.11 |
| 30 | 1.93 | 0.0539 | 0.1688 | 0.3393 | 0.0000 | 0.943 |
| 31 | 2.00 | 0.0482 | 0.1508 | 0.3031 | 0.0000 | 1.06 |
| 32 | 2.02 | 0.0474 | 0.1492 | 0.2999 | 0.0000 | 1.07 |
| 33 | 2.06 | 0.0513 | 0.1590 | 0.3191 | 0.0000 | 1.00 |
| 34 | 2.07 | 0.0773 | 0.2409 | 0.4838 | 0.0000 | 0.661 |
| 35 | 2.14 | 0.0579 | 0.1796 | 0.3606 | 0.0000 | 0.886 |
| 36 | 2.17 | 0.0649 | 0.1997 | 0.4006 | 0.0000 | 0.797 |
| 37 | 2.20 | 0.0420 | 0.1319 | 0.2652 | 0.0000 | 1.21 |
| 38 | 2.21 | 0.0435 | 0.1368 | 0.2751 | 0.0000 | 1.16 |
| 39 | 2.29 | 0.0658 | 0.2032 | 0.4077 | 0.0000 | 0.783 |
| 40 | 2.31 | 0.0514 | 0.1598 | 0.3210 | 0.0000 | 0.996 |
| 41 | 2.37 | 0.0553 | 0.1711 | 0.3435 | 0.0000 | 0.930 |
| 42 | 2.42 | 0.0882 | 0.2722 | 0.5462 | 0.0000 | 0.585 |
| 43 | 2.44 | 0.0693 | 0.2132 | 0.4277 | 0.0000 | 0.746 |
| 44 | 2.50 | 0.0708 | 0.2170 | 0.4351 | 0.0000 | 0.733 |
| 45 | 2.54 | 0.0807 | 0.2487 | 0.4990 | 0.0000 | 0.640 |
| 46 | 2.64 | 0.0930 | 0.2848 | 0.5710 | 0.0000 | 0.559 |
| 47 | 2.72 | 0.1428 | 0.4354 | 0.8726 | 0.0000 | 0.366 |
| 48 | 2.77 | 0.1148 | 0.3509 | 0.7034 | 0.0000 | 0.454 |
| 49 | 2.80 | 0.1185 | 0.3631 | 0.7281 | 0.0001 | 0.438 |
| 50 | 2.85 | 0.1488 | 0.4530 | 0.9084 | 0.0000 | 0.351 |
| 51 | 2.88 | 0.1127 | 0.3441 | 0.6901 | 0.0000 | 0.462 |
| 52 | 3.02 | 0.1392 | 0.4236 | 0.8490 | 0.0000 | 0.376 |
| 53 | 3.03 | 0.1712 | 0.5217 | 1.0456 | 0.0001 | 0.305 |
| 54 | 3.12 | 0.1248 | 0.3777 | 0.7565 | 0.0001 | 0.421 |
| 55 | 3.16 | 0.1082 | 0.3294 | 0.6604 | 0.0001 | 0.483 |
| 56 | 3.23 | 0.1039 | 0.3171 | 0.6358 | 0.0001 | 0.502 |
| 57 | 3.27 | 0.1444 | 0.4339 | 0.8689 | 0.0001 | 0.367 |
| 58 | 3.30 | 0.1241 | 0.3733 | 0.7476 | 0.0001 | 0.426 |
| 59 | 3.37 | 0.1310 | 0.3946 | 0.7899 | 0.0000 | 0.403 |
| 60 | 3.44 | 0.1039 | 0.3127 | 0.6262 | 0.0001 | 0.509 |
| 61 | 3.48 | 0.0943 | 0.2855 | 0.5719 | 0.0001 | 0.557 |
| 62 | 3.56 | 0.1079 | 0.3271 | 0.6561 | 0.0000 | 0.486 |
| 63 | 3.63 | 0.1883 | 0.5564 | 1.1116 | 0.0003 | 0.286 |
| 64 | 3.66 | 0.1330 | 0.3987 | 0.7980 | 0.0001 | 0.399 |
| 65 | 3.74 | 0.1174 | 0.3517 | 0.7037 | 0.0002 | 0.452 |
| 66 | 3.85 | 0.1441 | 0.4300 | 0.8603 | 0.0001 | 0.370 |
| 67 | 4.00 | 0.1024 | 0.3088 | 0.6189 | 0.0002 | 0.515 |
| 68 | 4.09 | 0.0901 | 0.2702 | 0.5411 | 0.0003 | 0.588 |
| 69 | 4.13 | 0.1031 | 0.3050 | 0.6100 | 0.0008 | 0.520 |
| 70 | 4.14 | 0.1261 | 0.3787 | 0.7583 | 0.0002 | 0.420 |
| 71 | 4.19 | 0.1021 | 0.3076 | 0.6173 | 0.0003 | 0.517 |
| 72 | 4.22 | 0.1218 | 0.3655 | 0.7324 | 0.0004 | 0.435 |
| 73 | 4.38 | 0.2114 | 0.6457 | 1.2947 | 0.0005 | 0.246 |
| 74 | 4.43 | 0.1324 | 0.3975 | 0.7965 | 0.0001 | 0.400 |
| 75 | 4.50 | 0.1330 | 0.3951 | 0.7912 | 0.0002 | 0.403 |
| 76 | 4.60 | 0.1793 | 0.5442 | 1.0908 | 0.0010 | 0.292 |
| 77 | 4.64 | 0.1189 | 0.3556 | 0.7124 | 0.0002 | 0.447 |
| 78 | 4.71 | 0.1326 | 0.3899 | 0.7800 | 0.0013 | 0.407 |
| 79 | 4.78 | 0.1571 | 0.4723 | 0.9479 | 0.0007 | 0.336 |
| 80 | 4.83 | 0.1253 | 0.3797 | 0.7615 | 0.0000 | 0.419 |
| 81 | 5.04 | 0.1566 | 0.4886 | 0.9863 | 0.0007 | 0.325 |
| 82 | 5.22 | 0.2272 | 0.6974 | 1.4024 | 0.0000 | 0.228 |
| 83 | 5.43 | 0.4599 | 1.3213 | 2.6320 | 0.0007 | 0.120 |
| 84 | 5.96 | 0.2212 | 0.7341 | 1.4960 | 0.0001 | 0.217 |
| 85 | 6.23 | 0.1593 | 0.4961 | 1.0029 | 0.0000 | 0.321 |
| 86 | 6.59 | 0.1261 | 0.3867 | 0.7765 | 0.0003 | 0.411 |
| 87 | 6.86 | 0.0939 | 0.2861 | 0.5757 | 0.0003 | 0.556 |
| 88 | 6.95 | 0.0875 | 0.2567 | 0.5139 | 0.0001 | 0.620 |
| 89 | 7.45 | 0.1423 | 0.4096 | 0.8175 | 0.0000 | 0.389 |
| 90 | 7.58 | 0.1345 | 0.3793 | 0.7553 | 0.0001 | 0.420 |
| 91 | 8.43 | 0.1036 | 0.2739 | 0.5409 | 0.0083 | 0.564 |
| 92 | 8.58 | 0.0614 | 0.1645 | 0.3254 | 0.0049 | 0.939 |
| 93 | 8.78 | 0.0468 | 0.1233 | 0.2435 | 0.0023 | 1.27 |
| 94 | 8.91 | 0.0574 | 0.1526 | 0.3014 | 0.0038 | 1.02 |
| 95 | 9.16 | 0.0442 | 0.1172 | 0.2316 | 0.0049 | 1.30 |
| 96 | 9.21 | 0.0643 | 0.1763 | 0.3497 | 0.0043 | 0.881 |
| 97 | 9.28 | 0.0594 | 0.1644 | 0.3261 | 0.0012 | 0.961 |
| 98 | 9.40 | 0.0726 | 0.1907 | 0.3768 | 0.0000 | 0.835 |
| 99 | 9.51 | 0.0821 | 0.2238 | 0.4434 | 0.0039 | 0.699 |
| 100 | 9.61 | 0.0636 | 0.1680 | 0.3316 | 0.0002 | 0.946 |
| 101 | 9.72 | 0.0502 | 0.1350 | 0.2670 | 0.0032 | 1.15 |
| 102 | 9.87 | 0.0617 | 0.1574 | 0.3094 | 0.0017 | 1.00 |
| 103 | 9.98 | 0.0429 | 0.1150 | 0.2275 | 0.0005 | 1.38 |
| 104 | 10.07 | 0.0638 | 0.1607 | 0.3156 | 0.0035 | 0.969 |
| 105 | 10.15 | 0.0588 | 0.1496 | 0.2939 | 0.0075 | 1.01 |
| 106 | 10.39 | 0.1373 | 0.3292 | 0.6414 | 0.0000 | 0.483 |
| 107 | 10.61 | 0.0376 | 0.0934 | 0.1830 | 0.0007 | 1.69 |
| 108 | 10.76 | 0.0257 | 0.0668 | 0.1317 | 0.0047 | 2.22 |
| 109 | 10.96 | 0.0602 | 0.1396 | 0.2714 | 0.0098 | 1.06 |
| 110 | 11.05 | 0.0469 | 0.1138 | 0.2229 | 0.0162 | 1.22 |
| 111 | 11.21 | 0.0472 | 0.1153 | 0.2254 | 0.0004 | 1.38 |
| 112 | 11.27 | 0.1631 | 0.3550 | 0.6840 | 0.0141 | 0.431 |
| 113 | 11.88 | 0.0203 | 0.0602 | 0.1283 | 0.0003 | 2.63 |
| 114 | 12.08 | 0.0303 | 0.0986 | 0.2081 | 0.0102 | 1.46 |
| 115 | 12.17 | 0.0570 | 0.2338 | 0.5035 | 0.0095 | 0.654 |
| 116 | 12.49 | 0.0628 | 0.1915 | 0.4087 | 0.0000 | 0.831 |
| 117 | 12.67 | 0.0272 | 0.0994 | 0.2104 | 0.0518 | 1.05 |
| 118 | 16.83 | 0.1087 | 0.2052 | 0.3805 | 0.0787 | 0.561 |
| 119 | 16.86 | 0.1119 | 0.2096 | 0.3883 | 0.1019 | 0.511 |
| 120 | 17.14 | 0.2115 | 0.3824 | 0.7033 | 0.0734 | 0.349 |
| 121 | 21.59 | 0.0202 | 0.0779 | 0.1644 | 0.0000 | 2.04 |
| 122 | 21.74 | 0.0182 | 0.0541 | 0.1099 | 0.0205 | 2.14 |
| 123 | 21.81 | 0.0211 | 0.0731 | 0.1513 | 0.0242 | 1.64 |
| 124 | 22.07 | 0.0096 | 0.0322 | 0.0663 | 0.0122 | 3.58 |
| 125 | 22.30 | 0.0171 | 0.0548 | 0.1118 | 0.0073 | 2.57 |
| 126 | 22.72 | 0.0546 | 0.1702 | 0.3443 | 0.0000 | 0.935 |
| 127 | 23.36 | 0.0310 | 0.1025 | 0.2094 | 0.0000 | 1.55 |
| 128 | 23.58 | 0.0362 | 0.1081 | 0.2165 | 0.0235 | 1.21 |
| 129 | 23.91 | 0.0243 | 0.0774 | 0.1570 | 0.0235 | 1.58 |
| 130 | 23.96 | 0.0229 | 0.0731 | 0.1482 | 0.0302 | 1.54 |
| 131 | 24.04 | 0.0272 | 0.0739 | 0.1462 | 0.0204 | 1.69 |
| 132 | 24.17 | 0.0207 | 0.0596 | 0.1189 | 0.0071 | 2.39 |
| 133 | 24.45 | 0.0283 | 0.0758 | 0.1490 | 0.0638 | 1.14 |
| 134 | 24.46 | 0.0215 | 0.0540 | 0.1049 | 0.0873 | 1.13 |
| 135 | 24.48 | 0.0099 | 0.0276 | 0.0547 | 0.0897 | 1.36 |
| 136 | 24.61 | 0.0299 | 0.0627 | 0.1179 | 0.0292 | 1.73 |
| 137 | 24.74 | 0.0454 | 0.0986 | 0.1851 | 0.1007 | 0.799 |
| 138 | 24.95 | 0.0667 | 0.1410 | 0.2629 | 0.0736 | 0.742 |
| 139 | 24.99 | 0.0406 | 0.1059 | 0.2064 | 0.0073 | 1.41 |
| 140 | 25.12 | 0.0402 | 0.1008 | 0.1948 | 0.0158 | 1.36 |
| 141 | 27.61 | 0.0056 | 0.0246 | 0.0535 | the rule fails | none |
| 142 | 29.85 | 0.0307 | 0.0785 | 0.1526 | 0.0248 | 1.54 |
| 143 | 30.50 | 0.0135 | 0.0341 | 0.0660 | 0.0000 | 4.67 |
| 144 | 30.65 | 0.0111 | 0.0290 | 0.0564 | 0.0145 | 3.66 |

Over the whole mesh at 300 K, with the branches numbered by frequency and the means weighted by heat capacity:

| Branch | Mean THz | Heat capacity (kJ/(m³ K)) | Mean speed (km/s) | Mean width (THz) | Particle conductivity (mW/(m K)) |
| --- | --- | --- | --- | --- | --- |
| 1 | 0.49 | 12.7 | 1.002 | 0.1431 | 9.3 |
| 2 | 0.65 | 13.3 | 0.956 | 0.1161 | 14.2 |
| 3 | 0.76 | 13.3 | 0.742 | 0.1525 | 6.4 |
| 4 | 0.86 | 13.5 | 0.580 | 0.1695 | 3.0 |
| 5 | 0.95 | 13.5 | 0.453 | 0.1626 | 1.3 |
| 6 | 1.01 | 13.4 | 0.373 | 0.1553 | 0.9 |
| 7 | 1.07 | 13.4 | 0.314 | 0.1565 | 0.6 |
| 8 | 1.13 | 13.4 | 0.313 | 0.1490 | 0.6 |
| 9 | 1.17 | 13.4 | 0.293 | 0.1491 | 0.5 |
| 10 | 1.22 | 13.4 | 0.293 | 0.1471 | 0.6 |
| 11 | 1.26 | 13.4 | 0.264 | 0.1552 | 0.4 |
| 12 | 1.31 | 13.4 | 0.235 | 0.1618 | 0.3 |
| 13 | 1.34 | 13.4 | 0.254 | 0.1591 | 0.4 |
| 14 | 1.39 | 13.4 | 0.235 | 0.1724 | 0.3 |
| 15 | 1.42 | 13.4 | 0.224 | 0.1579 | 0.3 |
| 16 | 1.46 | 13.4 | 0.245 | 0.1557 | 0.3 |
| 17 | 1.50 | 13.4 | 0.201 | 0.1591 | 0.2 |
| 18 | 1.54 | 13.4 | 0.214 | 0.1564 | 0.3 |
| 19 | 1.57 | 13.4 | 0.230 | 0.1586 | 0.3 |
| 20 | 1.61 | 13.4 | 0.207 | 0.1564 | 0.2 |
| 21 | 1.64 | 13.4 | 0.185 | 0.1576 | 0.2 |
| 22 | 1.68 | 13.4 | 0.200 | 0.1640 | 0.2 |
| 23 | 1.71 | 13.4 | 0.197 | 0.1633 | 0.2 |
| 24 | 1.75 | 13.4 | 0.212 | 0.1630 | 0.2 |
| 25 | 1.78 | 13.4 | 0.203 | 0.1638 | 0.2 |
| 26 | 1.81 | 13.4 | 0.196 | 0.1731 | 0.2 |
| 27 | 1.84 | 13.4 | 0.203 | 0.1651 | 0.2 |
| 28 | 1.88 | 13.4 | 0.201 | 0.1652 | 0.2 |
| 29 | 1.91 | 13.4 | 0.214 | 0.1728 | 0.2 |
| 30 | 1.95 | 13.4 | 0.217 | 0.1755 | 0.2 |
| 31 | 1.99 | 13.4 | 0.224 | 0.1847 | 0.2 |
| 32 | 2.03 | 13.4 | 0.213 | 0.1841 | 0.2 |
| 33 | 2.06 | 13.4 | 0.216 | 0.1847 | 0.2 |
| 34 | 2.09 | 13.4 | 0.237 | 0.1911 | 0.3 |
| 35 | 2.13 | 13.3 | 0.229 | 0.1861 | 0.3 |
| 36 | 2.17 | 13.3 | 0.180 | 0.1917 | 0.1 |
| 37 | 2.20 | 13.3 | 0.213 | 0.1892 | 0.2 |
| 38 | 2.24 | 13.3 | 0.258 | 0.1917 | 0.3 |
| 39 | 2.29 | 13.3 | 0.283 | 0.2147 | 0.3 |
| 40 | 2.34 | 13.3 | 0.281 | 0.2092 | 0.3 |
| 41 | 2.40 | 13.3 | 0.287 | 0.2117 | 0.3 |
| 42 | 2.45 | 13.3 | 0.234 | 0.2314 | 0.2 |
| 43 | 2.51 | 13.3 | 0.242 | 0.2435 | 0.2 |
| 44 | 2.56 | 13.3 | 0.280 | 0.2560 | 0.3 |
| 45 | 2.62 | 13.3 | 0.275 | 0.2809 | 0.2 |
| 46 | 2.69 | 13.3 | 0.293 | 0.3394 | 0.2 |
| 47 | 2.76 | 13.3 | 0.223 | 0.3596 | 0.1 |
| 48 | 2.82 | 13.3 | 0.206 | 0.3604 | 0.1 |
| 49 | 2.86 | 13.2 | 0.211 | 0.3525 | 0.1 |
| 50 | 2.92 | 13.2 | 0.275 | 0.3872 | 0.2 |
| 51 | 2.98 | 13.2 | 0.267 | 0.3892 | 0.2 |
| 52 | 3.05 | 13.2 | 0.154 | 0.4028 | 0.1 |
| 53 | 3.11 | 13.2 | 0.188 | 0.3818 | 0.1 |
| 54 | 3.16 | 13.2 | 0.235 | 0.3792 | 0.1 |
| 55 | 3.21 | 13.2 | 0.216 | 0.3644 | 0.1 |
| 56 | 3.28 | 13.2 | 0.244 | 0.3672 | 0.1 |
| 57 | 3.33 | 13.2 | 0.186 | 0.3687 | 0.1 |
| 58 | 3.38 | 13.2 | 0.248 | 0.3664 | 0.1 |
| 59 | 3.44 | 13.1 | 0.251 | 0.3544 | 0.1 |
| 60 | 3.50 | 13.1 | 0.283 | 0.3782 | 0.2 |
| 61 | 3.58 | 13.1 | 0.281 | 0.3809 | 0.2 |
| 62 | 3.64 | 13.1 | 0.271 | 0.4165 | 0.1 |
| 63 | 3.70 | 13.1 | 0.246 | 0.4471 | 0.1 |
| 64 | 3.77 | 13.1 | 0.336 | 0.4050 | 0.2 |
| 65 | 3.84 | 13.1 | 0.309 | 0.3737 | 0.2 |
| 66 | 3.96 | 13.0 | 0.238 | 0.3426 | 0.2 |
| 67 | 4.03 | 13.0 | 0.238 | 0.3410 | 0.1 |
| 68 | 4.11 | 13.0 | 0.173 | 0.3327 | 0.1 |
| 69 | 4.16 | 13.0 | 0.170 | 0.3328 | 0.1 |
| 70 | 4.20 | 13.0 | 0.231 | 0.3641 | 0.1 |
| 71 | 4.25 | 13.0 | 0.202 | 0.3940 | 0.1 |
| 72 | 4.32 | 13.0 | 0.211 | 0.4464 | 0.1 |
| 73 | 4.38 | 12.9 | 0.176 | 0.4580 | 0.1 |
| 74 | 4.47 | 12.9 | 0.201 | 0.4397 | 0.1 |
| 75 | 4.54 | 12.9 | 0.183 | 0.4304 | 0.1 |
| 76 | 4.61 | 12.9 | 0.199 | 0.4652 | 0.1 |
| 77 | 4.67 | 12.9 | 0.192 | 0.4735 | 0.1 |
| 78 | 4.71 | 12.9 | 0.151 | 0.4791 | 0.0 |
| 79 | 4.77 | 12.8 | 0.194 | 0.4981 | 0.1 |
| 80 | 4.89 | 12.8 | 0.299 | 0.4608 | 0.2 |
| 81 | 5.02 | 12.8 | 0.322 | 0.4541 | 0.2 |
| 82 | 5.29 | 12.7 | 0.237 | 0.7573 | 0.1 |
| 83 | 5.46 | 12.7 | 0.306 | 1.2213 | 0.1 |
| 84 | 5.96 | 12.5 | 0.258 | 0.6347 | 0.1 |
| 85 | 6.26 | 12.4 | 0.181 | 0.5091 | 0.1 |
| 86 | 6.57 | 12.3 | 0.205 | 0.3972 | 0.1 |
| 87 | 6.88 | 12.2 | 0.151 | 0.3234 | 0.1 |
| 88 | 6.96 | 12.2 | 0.167 | 0.2767 | 0.1 |
| 89 | 7.51 | 12.0 | 0.228 | 0.3655 | 0.1 |
| 90 | 7.61 | 11.9 | 0.220 | 0.4006 | 0.1 |
| 91 | 8.41 | 11.6 | 0.110 | 0.2698 | 0.0 |
| 92 | 8.56 | 11.6 | 0.137 | 0.1849 | 0.1 |
| 93 | 8.73 | 11.5 | 0.184 | 0.1327 | 0.2 |
| 94 | 8.92 | 11.4 | 0.227 | 0.1576 | 0.2 |
| 95 | 9.11 | 11.3 | 0.270 | 0.1372 | 0.4 |
| 96 | 9.20 | 11.3 | 0.184 | 0.1811 | 0.1 |
| 97 | 9.30 | 11.2 | 0.149 | 0.1793 | 0.1 |
| 98 | 9.49 | 11.2 | 0.200 | 0.2102 | 0.2 |
| 99 | 9.56 | 11.1 | 0.227 | 0.1960 | 0.2 |
| 100 | 9.65 | 11.1 | 0.253 | 0.1661 | 0.3 |
| 101 | 9.73 | 11.1 | 0.214 | 0.1506 | 0.2 |
| 102 | 9.83 | 11.0 | 0.247 | 0.1331 | 0.4 |
| 103 | 9.91 | 11.0 | 0.227 | 0.1331 | 0.3 |
| 104 | 10.04 | 10.9 | 0.233 | 0.1446 | 0.3 |
| 105 | 10.16 | 10.9 | 0.126 | 0.1651 | 0.1 |
| 106 | 10.44 | 10.7 | 0.121 | 0.2820 | 0.0 |
| 107 | 10.55 | 10.7 | 0.200 | 0.1021 | 0.3 |
| 108 | 10.70 | 10.6 | 0.248 | 0.1029 | 0.4 |
| 109 | 10.96 | 10.5 | 0.141 | 0.1377 | 0.1 |
| 110 | 11.05 | 10.5 | 0.080 | 0.1556 | 0.0 |
| 111 | 11.14 | 10.4 | 0.157 | 0.0908 | 0.2 |
| 112 | 11.25 | 10.4 | 0.108 | 0.4110 | 0.0 |
| 113 | 11.93 | 10.0 | 0.138 | 0.0758 | 0.2 |
| 114 | 12.08 | 10.0 | 0.162 | 0.1095 | 0.2 |
| 115 | 12.17 | 9.9 | 0.168 | 0.2357 | 0.1 |
| 116 | 12.55 | 9.7 | 0.224 | 0.2222 | 0.2 |
| 117 | 12.67 | 9.7 | 0.101 | 0.1616 | 0.1 |
| 118 | 16.82 | 7.6 | 0.059 | 0.2505 | 0.0 |
| 119 | 16.87 | 7.6 | 0.068 | 0.2628 | 0.0 |
| 120 | 17.15 | 7.5 | 0.082 | 0.4577 | 0.0 |
| 121 | 21.70 | 5.4 | 0.226 | 0.1086 | 0.2 |
| 122 | 21.80 | 5.3 | 0.187 | 0.1097 | 0.1 |
| 123 | 21.92 | 5.3 | 0.420 | 0.0795 | 0.9 |
| 124 | 22.11 | 5.2 | 0.461 | 0.0756 | 1.0 |
| 125 | 22.36 | 5.1 | 0.463 | 0.0799 | 0.9 |
| 126 | 22.87 | 4.9 | 0.371 | 0.1680 | 0.3 |
| 127 | 23.49 | 4.7 | 0.306 | 0.1298 | 0.3 |
| 128 | 23.67 | 4.6 | 0.474 | 0.1280 | 0.6 |
| 129 | 23.94 | 4.5 | 0.186 | 0.1074 | 0.1 |
| 130 | 24.05 | 4.4 | 0.323 | 0.1047 | 0.3 |
| 131 | 24.21 | 4.4 | 0.341 | 0.0915 | 0.4 |
| 132 | 24.38 | 4.3 | 0.410 | 0.0913 | 1.0 |
| 133 | 24.45 | 4.3 | 0.158 | 0.1121 | 0.1 |
| 134 | 24.50 | 4.3 | 0.150 | 0.1248 | 0.1 |
| 135 | 24.56 | 4.3 | 0.283 | 0.0965 | 0.3 |
| 136 | 24.67 | 4.2 | 0.349 | 0.1207 | 0.4 |
| 137 | 24.75 | 4.2 | 0.150 | 0.3253 | 0.1 |
| 138 | 24.97 | 4.1 | 0.097 | 0.3448 | 0.0 |
| 139 | 25.08 | 4.1 | 0.440 | 0.1792 | 0.3 |
| 140 | 25.31 | 4.0 | 0.673 | 0.1656 | 0.8 |
| 141 | 27.62 | 3.2 | 0.047 | the rule fails | 0.0 |
| 142 | 30.00 | 2.6 | 0.546 | 0.0822 | 0.8 |
| 143 | 30.55 | 2.5 | 0.228 | 0.0930 | 0.1 |
| 144 | 30.77 | 2.4 | 0.517 | 0.0718 | 0.6 |

The heat capacity comes to 1.60 MJ/(m³ K), and the last column to 0.0659 W/(m K). The mean mode moves at 0.25 km/s and has a width of 0.27 THz, against a mean spacing between branches of 30.93/144 = 0.21 THz. Weighted by the particle conductivity, the median speed is 0.87 km/s, the median lifetime 1.5 ps and the median mean free path 1.2 nm.

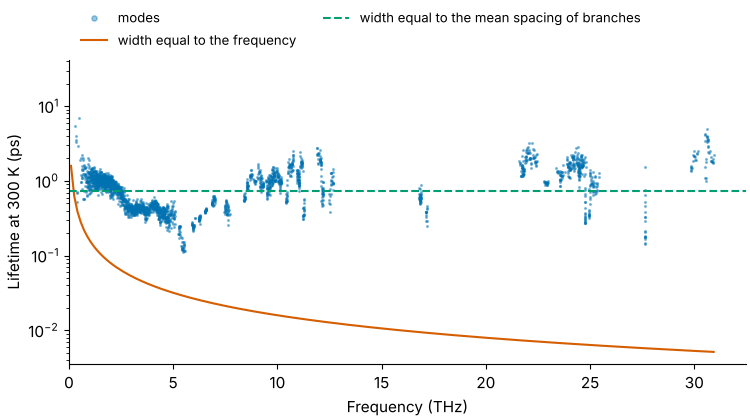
The lifetimes at 300 K of 2,500 modes of S256, picked at random from the mesh's distinct wave vectors. Modes below the dashed line overlap their neighbours, as do some above it where branches crowd. Below the solid line a mode would hardly oscillate, and none of those drawn lies there. The short lifetimes in flat branches from 27.6 THz up are probably artefacts of the rule for isotopes, which fails there.

#### The conductivity

Conductivities are in W/(m K). x, y and z are the Cartesian axes in which the conventional cell's unit vectors are a = (1.000, 0.000, 0.000), b = (0.021, 1.000, 0.000), c = (0.288, 0.021, 0.957).

| T (K) | xx | yy | zz | yz | xz | xy | Mean as particles | Mean between branches | Mean in total | Width ÷ frequency, capped at 100%, mean by heat capacity |
| --- | --- | --- | --- | --- | --- | --- | --- | --- | --- | --- |
| 50 | 0.513 | 0.361 | 0.421 | −0.018 | −0.011 | −0.048 | 0.324 | 0.107 | 0.432 | 1.7% |
| 100 | 0.383 | 0.319 | 0.344 | −0.010 | −0.001 | −0.034 | 0.159 | 0.189 | 0.349 | 3.4% |
| 150 | 0.359 | 0.319 | 0.335 | −0.008 | 0.002 | −0.030 | 0.110 | 0.228 | 0.338 | 4.8% |
| 200 | 0.354 | 0.325 | 0.336 | −0.007 | 0.004 | −0.027 | 0.087 | 0.251 | 0.338 | 6.1% |
| 300 | 0.359 | 0.339 | 0.346 | −0.005 | 0.005 | −0.024 | 0.066 | 0.282 | 0.348 | 8.4% |
| 400 | 0.366 | 0.350 | 0.355 | −0.004 | 0.006 | −0.022 | 0.055 | 0.302 | 0.357 | 10.7% |
| 500 | 0.371 | 0.358 | 0.361 | −0.003 | 0.007 | −0.020 | 0.047 | 0.316 | 0.363 | 12.9% |
| 600 | 0.375 | 0.364 | 0.365 | −0.002 | 0.007 | −0.019 | 0.041 | 0.327 | 0.368 | 15.2% |
| 750 | 0.380 | 0.371 | 0.370 | −0.001 | 0.008 | −0.017 | 0.035 | 0.339 | 0.374 | 18.6% |
| 900 | 0.384 | 0.376 | 0.374 | 0.000 | 0.008 | −0.016 | 0.030 | 0.348 | 0.378 | 22.0% |

At 300 K the principal values are 0.323, 0.344 and 0.376, and the terms between branches give 81% of the mean. From 300 to 600 K the mean goes as T to the power 0.08, where particles with a classical heat capacity would give −1. The value at 50 K hangs on few modes, and is the least sure.

With the heat capacity C, the mean conductivity gives the diffusivity κ/C, which sets how fast a change of temperature spreads, and the effusivity √(κC), which sets how much heat a surface takes up.

| T (K) | κ (W/(m K)) | C (MJ/(m³ K)) | Diffusivity (mm²/s) | Effusivity (W √s/(m² K)) |
| --- | --- | --- | --- | --- |
| 100 | 0.349 | 1.07 | 0.327 | 610 |
| 300 | 0.348 | 1.60 | 0.218 | 750 |
| 600 | 0.368 | 1.82 | 0.202 | 820 |

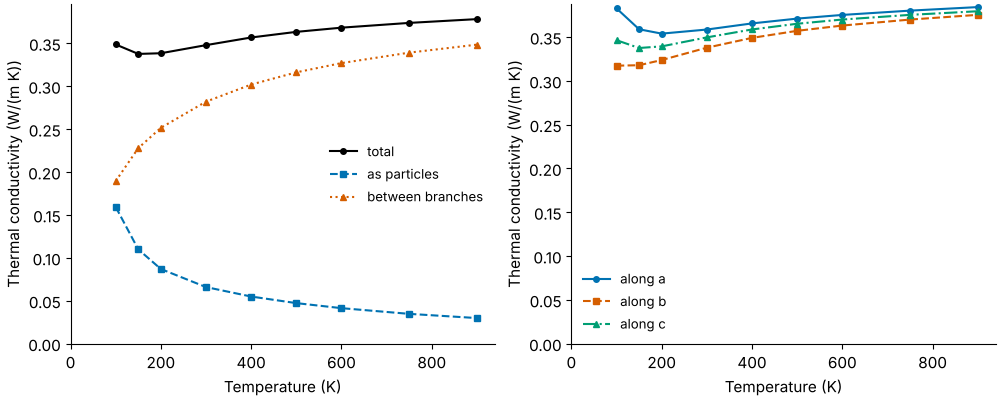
The lattice's thermal conductivity of S256, from the first run (on a mesh, with Lorentzian lines), as the mean over directions with its two parts (left), and in total along the conventional cell's axes (right).

#### Which phonons carry it

| Frequency (THz) | Particle conductivity at 300 K (mW/(m K)) |
| --- | --- |
| 0.00 to 1.55 | 39.9 |
| 1.55 to 3.09 | 7.5 |
| 3.09 to 4.64 | 2.9 |
| 4.64 to 6.19 | 0.8 |
| 6.19 to 7.73 | 0.5 |
| 7.73 to 9.28 | 1.1 |
| 9.28 to 10.83 | 2.7 |
| 10.83 to 12.37 | 0.8 |
| 12.37 to 13.92 | 0.2 |
| 13.92 to 15.47 | 0.0 |
| 15.47 to 17.01 | 0.0 |
| 17.01 to 18.56 | 0.0 |
| 18.56 to 20.11 | 0.0 |
| 20.11 to 21.65 | 0.0 |
| 21.65 to 23.20 | 3.3 |
| 23.20 to 24.75 | 3.4 |
| 24.75 to 26.29 | 1.2 |
| 26.29 to 27.84 | 0.0 |
| 27.84 to 29.39 | 0.0 |
| 29.39 to 30.93 | 1.5 |

| Mean free path up to (nm) | Share of the particle conductivity |
| --- | --- |
| 0.060 | 0.6% |
| 0.12 | 3.9% |
| 0.24 | 14.3% |
| 0.48 | 30.6% |
| 0.96 | 45.2% |
| 1.9 | 61.2% |
| 3.9 | 74.1% |
| 7.7 | 82.1% |

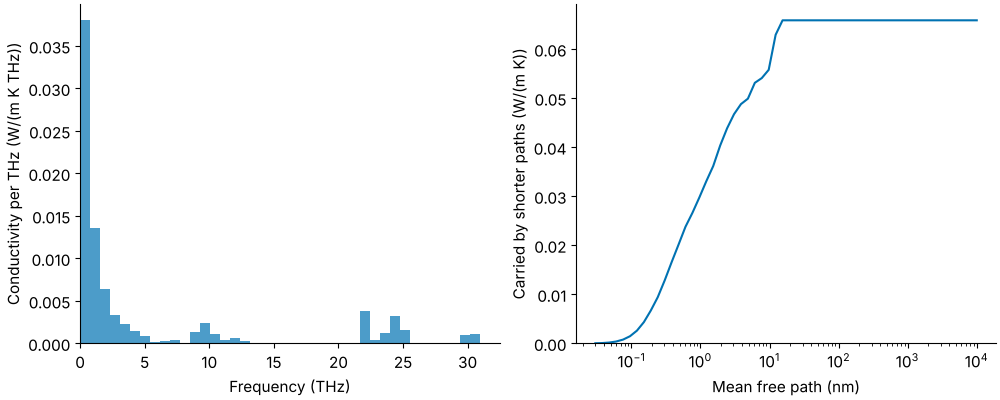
Which phonons of S256 carry the particle part of the conductivity at 300 K, by frequency (left) and accumulated over mean free path (right). Half of it comes from under 0.9 THz, and half from paths shorter than 1.2 nm.

Walls a distance L apart add a rate of about v/L to each mode. This is the mean conductivity with them, taking the terms between branches as unchanged, beside that of an isotopically pure crystal.

| T (K) | Large crystal | L = 10 nm | L = 30 nm | L = 100 nm | L = 1,000 nm | No isotopes |
| --- | --- | --- | --- | --- | --- | --- |
| 100 | 0.349 | 0.286 | 0.312 | 0.333 | 0.347 | 0.349 |
| 300 | 0.348 | 0.336 | 0.342 | 0.346 | 0.348 | 0.351 |
| 600 | 0.368 | 0.364 | 0.366 | 0.368 | 0.368 | 0.370 |

#### Convergence

At 300 K, as means over directions in W/(m K):

| Run | Wave vectors | Range of the constants (Å) | As particles | Between branches | Total |
| --- | --- | --- | --- | --- | --- |
| Main | 90 | 6.15 | 0.066 | 0.282 | 0.348 |
| Coarser mesh | 32 | 6.15 | 0.045 | 0.286 | 0.331 |
| Coarser mesh and shorter range | 32 | 5.04 | 0.042 | 0.287 | 0.329 |

The runs' differences give an error bar on the mean at 300 K. Where the finer mesh gives more, what a mesh misses is taken to go as its spacing.

| Source | Arithmetic | Change (W/(m K)) |
| --- | --- | --- |
| Mesh, carried on to an endless one | (0.348 − 0.331)/(∛(90/32) − 1) | 0.041 |
| Range of the constants | 0.329 − 0.331 | −0.002 |

The root of the sum of their squares is 0.041 W/(m K).

A finite mesh misses the longest sound waves, and relaxation times treat collisions that keep the crystal momentum as if they resisted the flow. Both tend to make the value too low, and leaving out four-phonon scattering and defects makes it too high.

### The polymorph's values

At 300 K the mean is 0.35 ± 0.04 W/(m K). That bar is the mean's alone, and covers the mesh and the range of the third-order constants, but those constants weren't tested against DFT for S256. It doesn't cover the harmonic supercell's size, four-phonon scattering, the shift of frequencies with temperature or defects, which may matter more.

At 300 K S256 conducts 0.359, 0.338 and 0.350 W/(m K) along its conventional axes a, b and c. Half of its particle part comes from mean free paths under 1.2 nm, and grains of 30 nm would bring the mean down to 0.342 W/(m K).

In S256 the modes' widths at 300 K average 8% of their frequencies, counting none as over 100%, and modes wider than their frequency hold 0.0% of the heat capacity. The theory takes the widths to be small, so the value is far rougher than its bar. With the force constants interpolated between the supercell's own wave vectors, S256 has imaginary modes down to 0.31i THz, which are left out of any sum that meets them. At q = (0, 1/2, 0) in the conventional cell's reciprocal axes, interpolation gives 0.31i THz, and a supercell that holds that wave vector gives 0.21i THz. So the potential has a weak instability there, and values that hang on the lowest modes are unsure. In S256 54% of the rms force at 600 K isn't harmonic, so its values at that temperature and above are rough. For O in S256 43% of the rms force isn't harmonic at 300 K, so that element's motion is rough from there. No separate long-range electric term is added to the phonons, so the splitting of longitudinal from transverse optical modes is missing at Γ and rough near it. The values are for a perfect crystal, and assume that the phase survives at each temperature.

The terms between branches here have Lorentzian lines, which overstate the pairs of modes that lie far apart in frequency. A rough test took the modes as damped oscillators instead, with 16 wave vectors, a small supercell and the widths found before. At 300 K it lowers the mean conductivity of S256 by 8%, or 9% in the worst direction. So the values with Lorentzians are probably too high by about that much, which their bars don't cover.

Further known sources of error: the Lorentzian lines, which overstate the terms between branches.

## Inelastic neutron scattering of polymorph S256

The phonons here are calculated in the learned interatomic potential that was used for the structure search.

A neutron that creates a phonon loses that phonon's energy, so the scattering at each momentum transfer Q maps the spectrum. For one mode of angular frequency ω and eigenvector e, the strength is |Σ b·exp(−Q·U·Q/2)·(Q·e)/√m|²·(n + 1)·ħ/(2ω). Σ runs over the primitive cell's N atoms, b is the natural element's coherent scattering length in pymatgen's table, U the atom's mean square displacement, m its mass and n the mode's occupation. The dynamical matrix is taken at Q with the atoms' positions in its phases, so e already holds the phase factor through which the atoms interfere. S(Q, E) is the sum of the strengths in an energy bin, averaged over the directions of Q, and divided by N and by the bin's width. Modes under 0.1 THz are left out.

### Polymorph S256

The phonons are the learned potential's, from a supercell of 1872 atoms. In each of 40 shells of Q, 0.25 1/Å thick, 100 vectors were drawn at random. The table gives S(Q, E) in thousandths of fm² per meV and atom, averaged over ranges of Q in 1/Å. Empty rows are skipped. Below the optical modes the scattering comes from few of the vectors, and is the least sure. Warming fills the low modes, but its thermal factor also weakens every one-phonon line, so the warm spectrum can lie under the cold one at high energies.

| Energy (meV) | 20 K, Q 0 to 2 | 20 K, Q 2 to 4 | 20 K, Q 4 to 6 | 20 K, Q 6 to 8 | 20 K, Q 8 to 10 | 300 K, Q 2 to 10 |
| --- | --- | --- | --- | --- | --- | --- |
| 0.0 to 2.6 | 2.3 | 32.5 | 88.6 | 147.3 | 203.5 | 377.6 |
| 2.6 to 5.2 | 5.2 | 58.7 | 158.6 | 255.7 | 376.3 | 425.0 |
| 5.2 to 7.8 | 5.9 | 53.2 | 142.7 | 243.9 | 358.6 | 288.1 |
| 7.8 to 10.4 | 4.2 | 35.5 | 94.9 | 161.4 | 229.6 | 146.7 |
| 10.4 to 13.0 | 4.9 | 38.9 | 96.3 | 159.7 | 221.4 | 111.0 |
| 13.0 to 15.7 | 5.6 | 43.3 | 108.7 | 180.9 | 249.4 | 112.4 |
| 15.7 to 18.3 | 4.8 | 38.6 | 99.1 | 160.3 | 225.3 | 95.8 |
| 18.3 to 20.9 | 3.9 | 31.7 | 83.2 | 131.8 | 184.4 | 76.2 |
| 20.9 to 23.5 | 0.9 | 6.0 | 16.0 | 24.0 | 36.2 | 13.5 |
| 23.5 to 26.1 | 0.5 | 3.3 | 8.0 | 14.8 | 19.4 | 7.1 |
| 26.1 to 28.7 | 0.5 | 3.6 | 8.5 | 14.6 | 19.4 | 6.1 |
| 28.7 to 31.3 | 0.4 | 2.6 | 6.6 | 11.3 | 16.3 | 5.1 |
| 31.3 to 33.9 | 0.3 | 1.4 | 3.7 | 5.9 | 8.2 | 2.5 |
| 33.9 to 36.5 | 1.3 | 8.4 | 19.1 | 32.8 | 40.7 | 8.2 |
| 36.5 to 39.1 | 1.6 | 10.1 | 24.5 | 41.3 | 54.0 | 12.6 |
| 39.1 to 41.7 | 2.7 | 16.8 | 39.0 | 66.3 | 87.1 | 21.6 |
| 41.7 to 44.3 | 1.4 | 7.3 | 18.5 | 31.2 | 42.2 | 10.8 |
| 44.3 to 47.0 | 1.7 | 7.7 | 18.1 | 33.1 | 45.3 | 11.4 |
| 47.0 to 49.6 | 0.3 | 1.7 | 4.8 | 7.9 | 11.0 | 2.8 |
| 49.6 to 52.2 | 0.9 | 5.1 | 13.1 | 22.2 | 31.1 | 7.6 |
| 52.2 to 54.8 | 0.4 | 1.9 | 4.7 | 7.4 | 11.3 | 2.6 |
| 67.8 to 70.4 | 0.3 | 2.1 | 7.0 | 10.9 | 17.0 | 3.8 |
| 70.4 to 73.0 | 0.2 | 1.0 | 3.5 | 5.4 | 8.0 | 1.8 |
| 88.7 to 91.3 | 0.4 | 3.2 | 8.0 | 13.3 | 19.4 | 4.5 |
| 91.3 to 93.9 | 0.2 | 1.6 | 4.1 | 6.4 | 10.8 | 2.2 |
| 93.9 to 96.5 | 0.1 | 0.9 | 2.3 | 3.6 | 6.0 | 1.1 |
| 96.5 to 99.1 | 0.2 | 2.1 | 5.5 | 9.5 | 13.1 | 3.2 |
| 99.1 to 101.7 | 1.0 | 5.4 | 12.5 | 23.0 | 32.4 | 8.1 |
| 101.7 to 104.3 | 0.8 | 4.0 | 9.7 | 16.8 | 23.5 | 5.3 |
| 104.3 to 107.0 | 0.1 | 0.6 | 1.6 | 2.9 | 3.7 | 1.0 |
| 112.2 to 114.8 | 0.3 | 0.8 | 2.1 | 4.3 | 6.1 | 1.4 |
| 122.6 to 125.2 | 0.1 | 0.8 | 1.2 | 3.2 | 3.4 | 1.0 |
| 125.2 to 127.8 | 0.1 | 1.7 | 2.4 | 6.4 | 6.7 | 2.0 |
| 127.8 to 130.4 | 0.0 | 0.0 | 0.0 | 0.1 | 0.1 | 0.0 |

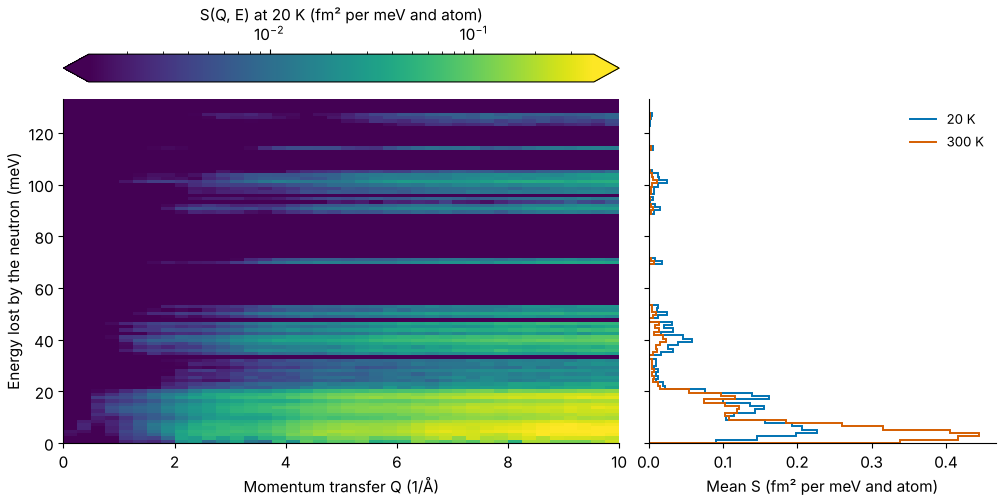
The coherent one-phonon scattering by a powder of S256 at 20 K (left, on a logarithmic scale), and its mean over Q from 2 to 10 1/Å at two temperatures (right). The speckle comes from sampling 100 vectors in each shell of Q.

These are the peaks of the mean spectrum at 20 K. A peak is a bin, 1.30 meV wide, that stands over three combined standard errors above the dip between it and any higher one. The search starts after the first bin that lies wholly above 0.1 THz, and at most the ten highest are listed.

| Energy (meV) | THz | S (fm² per meV and atom) | Standard error of S over ten batches of directions |
| --- | --- | --- | --- |
| 4.6 | 1.10 | 0.2268 | ±0.0024 |
| 13.7 | 3.31 | 0.1553 | ±0.0009 |
| 17.6 | 4.26 | 0.1618 | ±0.0012 |
| 35.9 | 8.67 | 0.0332 | ±0.0004 |
| 39.8 | 9.62 | 0.0582 | ±0.0006 |
| 43.7 | 10.57 | 0.0327 | ±0.0004 |
| 46.3 | 11.20 | 0.0318 | ±0.0004 |
| 50.2 | 12.14 | 0.0246 | ±0.0004 |
| 69.8 | 16.87 | 0.0185 | ±0.0002 |
| 101.1 | 24.44 | 0.0243 | ±0.0002 |

### Limits

As a test, six supercells were drawn from the harmonic phonons' own distribution of displacements, with zero-point motion. This is the rms force that the harmonic constants miss in them, as a share of the whole, at the first of 100, 300 and 600 K where it passes 40%. The test's supercell is smaller than the phonons', and has harmonic constants of its own. A large share need not shift an element's mean frequency much.

| T (K) | All atoms of S256 | O | Na | P | V | As | Nb | Cs |
| --- | --- | --- | --- | --- | --- | --- | --- | --- |
| 300 | 36% | 43% | 40% | 22% | 20% | 24% | 29% | 38% |
| 600 | 54% | 63% | 53% | 33% | 29% | 35% | 36% | 56% |

The bars cover the sampling alone. Incoherent scattering, absorption, scattering by several phonons and the modes' widths are left out, as is which Q and E an instrument can reach. With the force constants interpolated between the supercell's own wave vectors, S256 has imaginary modes down to 0.31i THz, which are left out of any sum that meets them. At q = (0, 1/2, 0) in the conventional cell's reciprocal axes, interpolation gives 0.31i THz, and a supercell that holds that wave vector gives 0.21i THz. So the potential has a weak instability there, and values that hang on the lowest modes are unsure. In S256 54% of the rms force at 600 K isn't harmonic, so its values at that temperature and above are rough. For O in S256 43% of the rms force isn't harmonic at 300 K, so that element's motion is rough from there. No separate long-range electric term is added to the phonons, so the splitting of longitudinal from transverse optical modes is missing at Γ and rough near it.

## Local structure and the atoms' vibrations of polymorph S256

The phonons here are calculated in the learned interatomic potential that was used for the structure search.

Total scattering and X-ray absorption fine structure see distances between atoms, blurred by vibration. Neighbours tend to move together, so the blur is less than their separate motions would give. For two atoms joined by the unit vector d, the mean square relative displacement is σ² = d·U₁·d + d·U₂·d − 2⟨(d·u₁)(d·u₂)⟩, where U is an atom's own mean square displacement and the last term is summed over all the phonons with their phases.

### Polymorph S256

The phonons are the learned potential's, from a supercell of 1872 atoms and a mesh of 8×8×6 wave vectors. Distances are those of its static structure, with no thermal expansion.

#### Near contacts

Each row is a set of contacts that symmetry makes equal, in the first shell of its two elements. Two elements are listed if their shortest distance is within 1.25 times the larger of their nearest-neighbour distances. A shell ends at the widest gap in their distances that begins within 1.35 times the shortest. σ² is in Å². The last column is the share of the two atoms' separate motion at 300 K that their moving together removes.

| Pair | Length (Å) | In the primitive cell | σ² at 20 K | σ² at 100 K | σ² at 200 K | σ² at 300 K | σ² at 450 K | σ² at 600 K | Correlation |
| --- | --- | --- | --- | --- | --- | --- | --- | --- | --- |
| Na–O | 2.237 | 1 | 0.0053 | 0.0060 | 0.0080 | 0.0105 | 0.0148 | 0.0192 | 89% |
| Na–O | 2.237 | 1 | 0.0054 | 0.0058 | 0.0074 | 0.0097 | 0.0134 | 0.0173 | 79% |
| Na–O | 2.257 | 1 | 0.0052 | 0.0057 | 0.0075 | 0.0098 | 0.0137 | 0.0178 | 71% |
| Na–O | 2.279 | 1 | 0.0052 | 0.0059 | 0.0081 | 0.0108 | 0.0152 | 0.0197 | 63% |
| Na–O | 2.286 | 1 | 0.0060 | 0.0072 | 0.0104 | 0.0141 | 0.0201 | 0.0263 | 74% |
| Na–O | 2.310 | 1 | 0.0065 | 0.0074 | 0.0100 | 0.0135 | 0.0191 | 0.0249 | 71% |
| Na–O | 2.316 | 1 | 0.0057 | 0.0075 | 0.0112 | 0.0155 | 0.0222 | 0.0290 | 53% |
| Na–O | 2.337 | 1 | 0.0064 | 0.0075 | 0.0108 | 0.0147 | 0.0210 | 0.0274 | 61% |
| Na–O | 2.347 | 1 | 0.0067 | 0.0078 | 0.0110 | 0.0149 | 0.0212 | 0.0277 | 69% |
| Na–O | 2.365 | 1 | 0.0068 | 0.0081 | 0.0117 | 0.0161 | 0.0230 | 0.0302 | 56% |
| Na–O | 2.418 | 1 | 0.0073 | 0.0096 | 0.0150 | 0.0211 | 0.0306 | 0.0403 | 43% |
| Na–O | 2.437 | 1 | 0.0095 | 0.0142 | 0.0234 | 0.0334 | 0.0490 | 0.0648 | 62% |
| P–O | 1.547 | 1 | 0.0016 | 0.0016 | 0.0016 | 0.0017 | 0.0018 | 0.0020 | 95% |
| P–O | 1.547 | 1 | 0.0016 | 0.0016 | 0.0016 | 0.0017 | 0.0018 | 0.0020 | 93% |
| P–O | 1.548 | 1 | 0.0016 | 0.0016 | 0.0016 | 0.0017 | 0.0018 | 0.0020 | 95% |
| P–O | 1.555 | 1 | 0.0016 | 0.0016 | 0.0016 | 0.0017 | 0.0018 | 0.0020 | 95% |
| V–O | 1.715 | 1 | 0.0017 | 0.0017 | 0.0018 | 0.0019 | 0.0021 | 0.0024 | 96% |
| V–O | 1.716 | 1 | 0.0017 | 0.0017 | 0.0018 | 0.0019 | 0.0021 | 0.0024 | 93% |
| V–O | 1.720 | 1 | 0.0017 | 0.0017 | 0.0018 | 0.0019 | 0.0021 | 0.0024 | 93% |
| V–O | 1.723 | 1 | 0.0017 | 0.0017 | 0.0018 | 0.0019 | 0.0021 | 0.0024 | 93% |
| V–O | 1.727 | 1 | 0.0018 | 0.0018 | 0.0018 | 0.0019 | 0.0021 | 0.0025 | 94% |
| V–O | 1.729 | 1 | 0.0018 | 0.0018 | 0.0018 | 0.0019 | 0.0021 | 0.0025 | 92% |
| V–O | 1.731 | 1 | 0.0018 | 0.0018 | 0.0019 | 0.0020 | 0.0023 | 0.0027 | 95% |
| V–O | 1.735 | 1 | 0.0018 | 0.0018 | 0.0018 | 0.0019 | 0.0022 | 0.0026 | 93% |
| As–O | 1.690 | 1 | 0.0016 | 0.0016 | 0.0016 | 0.0017 | 0.0018 | 0.0021 | 94% |
| As–O | 1.691 | 1 | 0.0016 | 0.0016 | 0.0016 | 0.0016 | 0.0018 | 0.0021 | 94% |
| As–O | 1.692 | 1 | 0.0016 | 0.0016 | 0.0016 | 0.0017 | 0.0019 | 0.0022 | 94% |
| As–O | 1.695 | 1 | 0.0016 | 0.0016 | 0.0016 | 0.0017 | 0.0019 | 0.0022 | 93% |
| Nb–O | 1.844 | 1 | 0.0017 | 0.0017 | 0.0017 | 0.0018 | 0.0021 | 0.0024 | 95% |
| Nb–O | 1.845 | 1 | 0.0017 | 0.0017 | 0.0017 | 0.0018 | 0.0021 | 0.0024 | 94% |
| Nb–O | 1.848 | 1 | 0.0016 | 0.0016 | 0.0017 | 0.0018 | 0.0020 | 0.0024 | 93% |
| Nb–O | 1.848 | 1 | 0.0017 | 0.0017 | 0.0017 | 0.0018 | 0.0021 | 0.0024 | 94% |
| Nb–O | 1.848 | 1 | 0.0017 | 0.0017 | 0.0017 | 0.0018 | 0.0021 | 0.0024 | 94% |
| Nb–O | 1.854 | 1 | 0.0017 | 0.0017 | 0.0017 | 0.0018 | 0.0021 | 0.0025 | 94% |
| Nb–O | 1.855 | 1 | 0.0017 | 0.0017 | 0.0017 | 0.0018 | 0.0021 | 0.0025 | 92% |
| Nb–O | 1.864 | 1 | 0.0017 | 0.0017 | 0.0017 | 0.0018 | 0.0021 | 0.0025 | 93% |
| Cs–O | 2.849 | 1 | 0.0039 | 0.0063 | 0.0105 | 0.0150 | 0.0218 | 0.0288 | 59% |
| Cs–O | 2.850 | 1 | 0.0041 | 0.0068 | 0.0114 | 0.0163 | 0.0238 | 0.0315 | 65% |
| Cs–O | 2.886 | 1 | 0.0055 | 0.0073 | 0.0114 | 0.0161 | 0.0234 | 0.0308 | 69% |
| Cs–O | 2.887 | 1 | 0.0045 | 0.0067 | 0.0109 | 0.0154 | 0.0224 | 0.0296 | 65% |
| Cs–O | 2.901 | 1 | 0.0044 | 0.0078 | 0.0134 | 0.0193 | 0.0282 | 0.0373 | 55% |
| Cs–O | 2.901 | 1 | 0.0054 | 0.0071 | 0.0112 | 0.0158 | 0.0230 | 0.0303 | 76% |
| Cs–O | 2.911 | 1 | 0.0057 | 0.0076 | 0.0120 | 0.0170 | 0.0248 | 0.0327 | 68% |
| Cs–O | 2.912 | 1 | 0.0055 | 0.0073 | 0.0115 | 0.0162 | 0.0235 | 0.0310 | 66% |
| Cs–O | 2.915 | 1 | 0.0053 | 0.0069 | 0.0107 | 0.0150 | 0.0217 | 0.0286 | 60% |
| Cs–O | 2.921 | 1 | 0.0043 | 0.0076 | 0.0131 | 0.0188 | 0.0275 | 0.0364 | 55% |
| Cs–O | 2.922 | 1 | 0.0054 | 0.0072 | 0.0114 | 0.0162 | 0.0235 | 0.0310 | 67% |
| Cs–O | 2.935 | 1 | 0.0056 | 0.0075 | 0.0120 | 0.0170 | 0.0248 | 0.0327 | 71% |
| Cs–O | 2.941 | 1 | 0.0054 | 0.0102 | 0.0180 | 0.0262 | 0.0387 | 0.0513 | 54% |
| Cs–O | 2.950 | 1 | 0.0057 | 0.0089 | 0.0149 | 0.0213 | 0.0313 | 0.0414 | 85% |
| Cs–O | 2.961 | 1 | 0.0059 | 0.0080 | 0.0129 | 0.0182 | 0.0266 | 0.0351 | 66% |
| Cs–O | 2.962 | 1 | 0.0065 | 0.0091 | 0.0148 | 0.0211 | 0.0308 | 0.0408 | 58% |
| Cs–O | 2.967 | 1 | 0.0048 | 0.0080 | 0.0135 | 0.0194 | 0.0284 | 0.0375 | 54% |
| Cs–O | 2.973 | 1 | 0.0058 | 0.0103 | 0.0180 | 0.0261 | 0.0385 | 0.0510 | 62% |
| Cs–O | 2.976 | 1 | 0.0057 | 0.0075 | 0.0118 | 0.0166 | 0.0241 | 0.0318 | 60% |
| Cs–O | 2.979 | 1 | 0.0061 | 0.0080 | 0.0127 | 0.0179 | 0.0261 | 0.0345 | 57% |
| Cs–O | 2.983 | 1 | 0.0059 | 0.0082 | 0.0132 | 0.0187 | 0.0273 | 0.0361 | 57% |
| Cs–O | 2.984 | 1 | 0.0066 | 0.0099 | 0.0163 | 0.0234 | 0.0344 | 0.0455 | 59% |
| Cs–O | 2.985 | 1 | 0.0060 | 0.0092 | 0.0155 | 0.0223 | 0.0328 | 0.0434 | 55% |
| Cs–O | 2.989 | 1 | 0.0063 | 0.0086 | 0.0140 | 0.0200 | 0.0292 | 0.0386 | 60% |
| Cs–O | 2.999 | 1 | 0.0062 | 0.0090 | 0.0148 | 0.0212 | 0.0311 | 0.0411 | 53% |
| Cs–O | 3.002 | 1 | 0.0061 | 0.0087 | 0.0141 | 0.0200 | 0.0293 | 0.0387 | 62% |
| Cs–O | 3.003 | 1 | 0.0068 | 0.0099 | 0.0163 | 0.0233 | 0.0342 | 0.0453 | 53% |
| Cs–O | 3.007 | 1 | 0.0053 | 0.0104 | 0.0186 | 0.0271 | 0.0400 | 0.0530 | 44% |
| Cs–O | 3.012 | 1 | 0.0064 | 0.0088 | 0.0142 | 0.0202 | 0.0295 | 0.0390 | 57% |
| Cs–O | 3.021 | 1 | 0.0069 | 0.0099 | 0.0165 | 0.0237 | 0.0348 | 0.0460 | 56% |
| Cs–O | 3.023 | 1 | 0.0068 | 0.0101 | 0.0168 | 0.0242 | 0.0355 | 0.0470 | 59% |
| Cs–O | 3.035 | 1 | 0.0066 | 0.0094 | 0.0153 | 0.0219 | 0.0321 | 0.0425 | 51% |
| Cs–O | 3.036 | 1 | 0.0077 | 0.0139 | 0.0244 | 0.0356 | 0.0526 | 0.0698 | 74% |
| Cs–O | 3.043 | 1 | 0.0078 | 0.0128 | 0.0220 | 0.0319 | 0.0471 | 0.0624 | 49% |
| Cs–O | 3.044 | 1 | 0.0071 | 0.0107 | 0.0179 | 0.0257 | 0.0378 | 0.0501 | 47% |
| Cs–O | 3.048 | 1 | 0.0060 | 0.0086 | 0.0141 | 0.0201 | 0.0294 | 0.0388 | 49% |
| Cs–O | 3.050 | 1 | 0.0062 | 0.0089 | 0.0146 | 0.0209 | 0.0306 | 0.0405 | 49% |
| Cs–O | 3.057 | 1 | 0.0064 | 0.0095 | 0.0159 | 0.0228 | 0.0335 | 0.0443 | 59% |
| Cs–O | 3.066 | 1 | 0.0050 | 0.0101 | 0.0181 | 0.0263 | 0.0389 | 0.0515 | 30% |
| Cs–O | 3.078 | 1 | 0.0080 | 0.0130 | 0.0225 | 0.0326 | 0.0481 | 0.0638 | 52% |
| Cs–O | 3.078 | 1 | 0.0066 | 0.0093 | 0.0152 | 0.0217 | 0.0317 | 0.0419 | 46% |
| Cs–O | 3.080 | 1 | 0.0065 | 0.0096 | 0.0158 | 0.0226 | 0.0331 | 0.0437 | 47% |
| Cs–O | 3.084 | 1 | 0.0057 | 0.0112 | 0.0201 | 0.0292 | 0.0432 | 0.0572 | 29% |
| Cs–O | 3.090 | 1 | 0.0080 | 0.0131 | 0.0227 | 0.0329 | 0.0486 | 0.0645 | 38% |
| Cs–O | 3.091 | 1 | 0.0086 | 0.0149 | 0.0262 | 0.0381 | 0.0564 | 0.0749 | 43% |
| Cs–O | 3.102 | 1 | 0.0061 | 0.0111 | 0.0195 | 0.0284 | 0.0419 | 0.0555 | 25% |
| Cs–O | 3.104 | 1 | 0.0068 | 0.0099 | 0.0165 | 0.0236 | 0.0347 | 0.0459 | 42% |
| Cs–O | 3.104 | 1 | 0.0070 | 0.0116 | 0.0200 | 0.0290 | 0.0428 | 0.0567 | 44% |
| Cs–O | 3.110 | 1 | 0.0055 | 0.0114 | 0.0205 | 0.0300 | 0.0443 | 0.0587 | 27% |
| Cs–O | 3.115 | 1 | 0.0054 | 0.0108 | 0.0193 | 0.0281 | 0.0415 | 0.0550 | 25% |
| Cs–O | 3.119 | 1 | 0.0079 | 0.0134 | 0.0233 | 0.0339 | 0.0502 | 0.0665 | 49% |
| Cs–O | 3.120 | 1 | 0.0076 | 0.0121 | 0.0206 | 0.0298 | 0.0440 | 0.0583 | 46% |
| Cs–O | 3.123 | 1 | 0.0096 | 0.0182 | 0.0327 | 0.0479 | 0.0711 | 0.0945 | 36% |
| Cs–O | 3.126 | 1 | 0.0080 | 0.0130 | 0.0225 | 0.0326 | 0.0481 | 0.0638 | 41% |
| Cs–O | 3.129 | 1 | 0.0074 | 0.0124 | 0.0212 | 0.0307 | 0.0453 | 0.0601 | 41% |
| Cs–O | 3.143 | 1 | 0.0070 | 0.0108 | 0.0183 | 0.0263 | 0.0387 | 0.0512 | 36% |
| Cs–O | 3.147 | 1 | 0.0082 | 0.0143 | 0.0250 | 0.0365 | 0.0539 | 0.0716 | 46% |
| Cs–O | 3.155 | 1 | 0.0075 | 0.0123 | 0.0211 | 0.0306 | 0.0452 | 0.0599 | 32% |
| Cs–O | 3.164 | 1 | 0.0076 | 0.0119 | 0.0204 | 0.0295 | 0.0435 | 0.0576 | 35% |
| Cs–O | 3.166 | 1 | 0.0080 | 0.0132 | 0.0229 | 0.0333 | 0.0492 | 0.0652 | 45% |
| Cs–O | 3.166 | 1 | 0.0071 | 0.0106 | 0.0178 | 0.0257 | 0.0378 | 0.0500 | 39% |
| Cs–O | 3.172 | 1 | 0.0086 | 0.0146 | 0.0256 | 0.0373 | 0.0552 | 0.0732 | 32% |
| Cs–O | 3.173 | 1 | 0.0070 | 0.0107 | 0.0180 | 0.0259 | 0.0380 | 0.0504 | 35% |
| Cs–O | 3.174 | 1 | 0.0074 | 0.0114 | 0.0193 | 0.0278 | 0.0410 | 0.0543 | 37% |
| Cs–O | 3.176 | 1 | 0.0068 | 0.0112 | 0.0192 | 0.0278 | 0.0410 | 0.0543 | 35% |
| Cs–O | 3.181 | 1 | 0.0065 | 0.0101 | 0.0171 | 0.0245 | 0.0361 | 0.0477 | 43% |
| Cs–O | 3.184 | 1 | 0.0087 | 0.0164 | 0.0293 | 0.0429 | 0.0636 | 0.0844 | 52% |
| Cs–O | 3.191 | 1 | 0.0080 | 0.0134 | 0.0234 | 0.0340 | 0.0503 | 0.0667 | 37% |
| Cs–O | 3.203 | 1 | 0.0072 | 0.0145 | 0.0263 | 0.0384 | 0.0569 | 0.0756 | 22% |
| Cs–O | 3.207 | 1 | 0.0085 | 0.0145 | 0.0254 | 0.0370 | 0.0548 | 0.0727 | 32% |
| Cs–O | 3.238 | 1 | 0.0091 | 0.0185 | 0.0335 | 0.0492 | 0.0731 | 0.0970 | 23% |
| Cs–O | 3.248 | 1 | 0.0086 | 0.0152 | 0.0268 | 0.0391 | 0.0578 | 0.0767 | 27% |
| Cs–O | 3.260 | 1 | 0.0094 | 0.0176 | 0.0315 | 0.0461 | 0.0684 | 0.0908 | 24% |
| Cs–O | 3.278 | 1 | 0.0084 | 0.0161 | 0.0288 | 0.0421 | 0.0624 | 0.0829 | 34% |
| Cs–O | 3.291 | 1 | 0.0101 | 0.0219 | 0.0403 | 0.0593 | 0.0882 | 0.1172 | 13% |
| Cs–O | 3.298 | 1 | 0.0075 | 0.0184 | 0.0342 | 0.0505 | 0.0751 | 0.0997 | 5% |
| Cs–O | 3.303 | 1 | 0.0149 | 0.0381 | 0.0725 | 0.1076 | 0.1607 | 0.2139 | 4% |
| Cs–O | 3.304 | 1 | 0.0078 | 0.0142 | 0.0251 | 0.0366 | 0.0542 | 0.0719 | 36% |
| Cs–O | 3.312 | 1 | 0.0082 | 0.0152 | 0.0271 | 0.0395 | 0.0585 | 0.0776 | 26% |
| Cs–O | 3.314 | 1 | 0.0109 | 0.0242 | 0.0449 | 0.0663 | 0.0987 | 0.1313 | 7% |
| Cs–O | 3.319 | 1 | 0.0097 | 0.0189 | 0.0343 | 0.0503 | 0.0746 | 0.0992 | 33% |
| Cs–O | 3.332 | 1 | 0.0137 | 0.0368 | 0.0700 | 0.1039 | 0.1551 | 0.2064 | 15% |
| Cs–O | 3.346 | 1 | 0.0067 | 0.0169 | 0.0315 | 0.0464 | 0.0689 | 0.0915 | 13% |
| Cs–O | 3.347 | 1 | 0.0101 | 0.0198 | 0.0359 | 0.0528 | 0.0784 | 0.1042 | 20% |
| Cs–O | 3.386 | 1 | 0.0126 | 0.0295 | 0.0554 | 0.0819 | 0.1221 | 0.1625 | −4% |
| Cs–O | 3.391 | 1 | 0.0114 | 0.0251 | 0.0466 | 0.0687 | 0.1023 | 0.1361 | 13% |
| Cs–O | 3.410 | 1 | 0.0107 | 0.0234 | 0.0432 | 0.0637 | 0.0949 | 0.1261 | 6% |
| Cs–O | 3.412 | 1 | 0.0127 | 0.0305 | 0.0575 | 0.0851 | 0.1268 | 0.1688 | −7% |
| Cs–O | 3.422 | 1 | 0.0098 | 0.0207 | 0.0379 | 0.0557 | 0.0828 | 0.1100 | 10% |
| Cs–O | 3.435 | 1 | 0.0117 | 0.0316 | 0.0603 | 0.0894 | 0.1334 | 0.1776 | −5% |
| Cs–O | 3.437 | 1 | 0.0107 | 0.0229 | 0.0422 | 0.0623 | 0.0926 | 0.1231 | 2% |
| Cs–O | 3.463 | 1 | 0.0108 | 0.0235 | 0.0435 | 0.0642 | 0.0956 | 0.1271 | 5% |
| Cs–O | 3.498 | 1 | 0.0080 | 0.0154 | 0.0276 | 0.0403 | 0.0598 | 0.0793 | 23% |
| Cs–O | 3.502 | 1 | 0.0129 | 0.0313 | 0.0589 | 0.0873 | 0.1302 | 0.1732 | −7% |
| Cs–O | 3.511 | 1 | 0.0187 | 0.0587 | 0.1137 | 0.1695 | 0.2535 | 0.3376 | −16% |
| Cs–O | 3.523 | 1 | 0.0102 | 0.0232 | 0.0429 | 0.0632 | 0.0941 | 0.1251 | 4% |
| Cs–Na | 3.345 | 1 | 0.0051 | 0.0079 | 0.0131 | 0.0189 | 0.0278 | 0.0368 | 48% |
| Cs–Na | 3.363 | 1 | 0.0069 | 0.0122 | 0.0217 | 0.0317 | 0.0469 | 0.0623 | 81% |
| Cs–Na | 3.416 | 1 | 0.0055 | 0.0081 | 0.0135 | 0.0194 | 0.0285 | 0.0378 | 50% |
| Cs–Na | 3.455 | 1 | 0.0059 | 0.0098 | 0.0169 | 0.0245 | 0.0362 | 0.0480 | 54% |
| Cs–Na | 3.471 | 1 | 0.0057 | 0.0090 | 0.0152 | 0.0221 | 0.0325 | 0.0431 | 53% |
| Cs–Na | 3.492 | 1 | 0.0054 | 0.0088 | 0.0150 | 0.0217 | 0.0320 | 0.0425 | 47% |
| Cs–Na | 3.507 | 1 | 0.0069 | 0.0140 | 0.0254 | 0.0373 | 0.0553 | 0.0735 | 49% |
| Cs–Na | 3.524 | 1 | 0.0061 | 0.0100 | 0.0172 | 0.0250 | 0.0369 | 0.0490 | 55% |
| Cs–Na | 3.611 | 1 | 0.0074 | 0.0164 | 0.0300 | 0.0442 | 0.0658 | 0.0875 | 35% |
| Cs–Na | 3.662 | 1 | 0.0062 | 0.0110 | 0.0194 | 0.0282 | 0.0418 | 0.0554 | 42% |
| Cs–Na | 3.720 | 1 | 0.0063 | 0.0114 | 0.0201 | 0.0293 | 0.0434 | 0.0577 | 37% |
| Cs–Na | 3.930 | 1 | 0.0080 | 0.0189 | 0.0351 | 0.0518 | 0.0772 | 0.1026 | 55% |
| Cs–Na | 3.963 | 1 | 0.0078 | 0.0180 | 0.0332 | 0.0490 | 0.0730 | 0.0971 | 28% |
| Cs–Na | 3.994 | 1 | 0.0062 | 0.0119 | 0.0212 | 0.0309 | 0.0458 | 0.0608 | 30% |
| Cs–Na | 4.015 | 1 | 0.0058 | 0.0099 | 0.0171 | 0.0248 | 0.0367 | 0.0487 | 42% |
| Cs–Na | 4.036 | 1 | 0.0077 | 0.0160 | 0.0292 | 0.0430 | 0.0640 | 0.0850 | 24% |
| Cs–Na | 4.042 | 1 | 0.0076 | 0.0155 | 0.0282 | 0.0414 | 0.0616 | 0.0819 | 33% |

Where a shell is narrow, a measurement sees its thermal σ² and the static variance of its lengths added together. By kind, and split at any gap of over 0.2 Å, these are:

| Pair | Contacts in the primitive cell | Mean length (Å) | Static variance (Å²) | Thermal σ² at 20 K (Å²) | At 300 K | Range of lengths (Å) | Range of σ² at 300 K |
| --- | --- | --- | --- | --- | --- | --- | --- |
| Na–O | 12 | 2.319 | 0.0039 | 0.0063 | 0.0153 | 2.237 to 2.437 | 0.0097 to 0.0334 |
| P–O | 4 | 1.549 | 0.0000 | 0.0016 | 0.0017 | 1.547 to 1.555 | 0.0017 to 0.0017 |
| V–O | 8 | 1.724 | 0.0000 | 0.0018 | 0.0019 | 1.715 to 1.735 | 0.0019 to 0.0020 |
| As–O | 4 | 1.692 | 0.0000 | 0.0016 | 0.0017 | 1.690 to 1.695 | 0.0016 to 0.0017 |
| Nb–O | 8 | 1.851 | 0.0000 | 0.0017 | 0.0018 | 1.844 to 1.864 | 0.0018 to 0.0018 |
| Cs–O | 96 | 3.133 | 0.0294 | 0.0076 | 0.0365 | 2.849 to 3.523 | 0.0150 to 0.1695 |
| Cs–Na from 3.35 Å | 11 | 3.506 | 0.0127 | 0.0061 | 0.0275 | 3.345 to 3.720 | 0.0189 to 0.0442 |
| Cs–Na from 3.93 Å | 6 | 3.997 | 0.0016 | 0.0072 | 0.0402 | 3.930 to 4.042 | 0.0248 to 0.0518 |

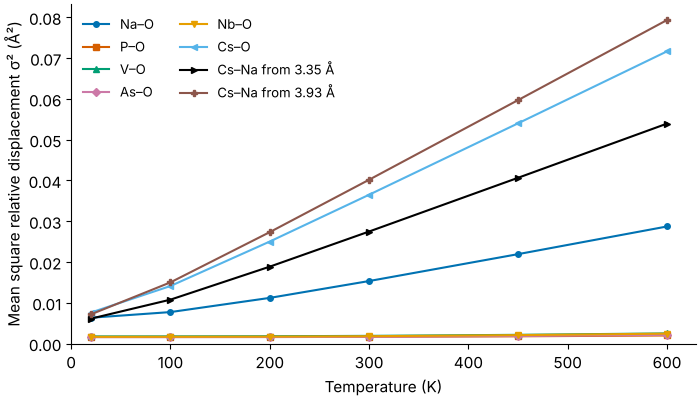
The mean σ² of each kind of near contact in S256. A stiff bond has a small value that rises slowly.

#### Pair distribution

Every pair within 13.5 Å adds a Gaussian of variance σ² at its distance. With ρᵢⱼ(r) the pairs of two elements per Å and per atom, each counted from both of its atoms, ρ the atoms per Å³ and w an element's weight, G(r) = Σ wᵢ·wⱼ·ρᵢⱼ(r)/(⟨w⟩²·r) − 4πr·ρ. Here ρ = 1/21.343. For X-rays w is taken as the atomic number, and for neutrons it is the natural element's scattering length in pymatgen's table. That length is negative for V, whose pairs with the other elements give negative peaks. At 300 K, in 1/Å²:

| r (Å) | X-rays | neutrons |
| --- | --- | --- |
| 1.20 | −0.71 | −0.71 |
| 1.30 | −0.77 | −0.77 |
| 1.40 | −0.82 | −0.82 |
| 1.50 | −0.79 | −0.33 |
| 1.60 | −0.81 | −0.35 |
| 1.70 | −0.19 | 0.15 |
| 1.80 | −0.51 | 0.17 |
| 1.90 | −0.69 | 0.10 |
| 2.00 | −1.17 | −1.15 |
| 2.10 | −1.21 | −1.10 |
| 2.20 | −1.23 | −0.91 |
| 2.30 | −1.26 | −0.86 |
| 2.40 | −1.34 | −0.96 |
| 2.50 | −1.38 | −0.63 |
| 2.60 | −1.41 | −0.88 |
| 2.70 | −1.24 | −0.28 |
| 2.80 | −0.78 | 1.14 |
| 2.90 | −0.34 | 1.47 |
| 3.00 | −0.12 | 1.70 |
| 3.10 | −0.26 | 1.23 |
| 3.20 | −0.57 | 0.39 |
| 3.30 | −0.79 | −0.12 |
| 3.40 | −0.75 | −0.34 |
| 3.50 | −0.18 | −0.32 |
| 3.60 | 1.09 | −0.09 |
| 3.70 | 2.55 | 0.19 |
| 3.80 | 3.36 | 0.33 |
| 3.90 | 3.41 | 0.33 |
| 4.00 | 2.94 | 0.19 |
| 4.10 | 2.21 | −0.01 |
| 4.20 | 1.52 | −0.20 |
| 4.30 | 1.00 | −0.35 |
| 4.40 | 0.64 | −0.42 |
| 4.50 | 0.35 | −0.44 |
| 4.60 | 0.03 | −0.43 |
| 4.70 | −0.36 | −0.38 |
| 4.80 | −0.76 | −0.28 |
| 4.90 | −1.07 | −0.13 |
| 5.00 | −1.25 | 0.04 |
| 5.10 | −1.34 | 0.16 |
| 5.20 | −1.42 | 0.17 |
| 5.30 | −1.52 | 0.04 |
| 5.40 | −1.62 | −0.19 |
| 5.50 | −1.65 | −0.37 |
| 5.60 | −1.59 | −0.44 |
| 5.70 | −1.40 | −0.41 |
| 5.80 | −1.09 | −0.29 |
| 5.90 | −0.69 | −0.11 |
| 6.00 | −0.30 | 0.05 |
| 6.10 | 0.06 | 0.21 |
| 6.20 | 0.33 | 0.41 |
| 6.30 | 0.38 | 0.57 |
| 6.40 | 0.23 | 0.60 |
| 6.50 | 0.07 | 0.52 |
| 6.60 | 0.08 | 0.44 |
| 6.70 | 0.34 | 0.39 |
| 6.80 | 0.76 | 0.36 |
| 6.90 | 1.23 | 0.34 |
| 7.00 | 1.63 | 0.32 |
| 7.10 | 1.88 | 0.31 |
| 7.20 | 1.99 | 0.30 |
| 7.30 | 2.01 | 0.29 |
| 7.40 | 1.93 | 0.26 |
| 7.50 | 1.67 | 0.19 |
| 7.60 | 1.20 | 0.06 |
| 7.70 | 0.57 | −0.10 |
| 7.80 | −0.09 | −0.28 |
| 7.90 | −0.71 | −0.45 |
| 8.00 | −1.24 | −0.60 |

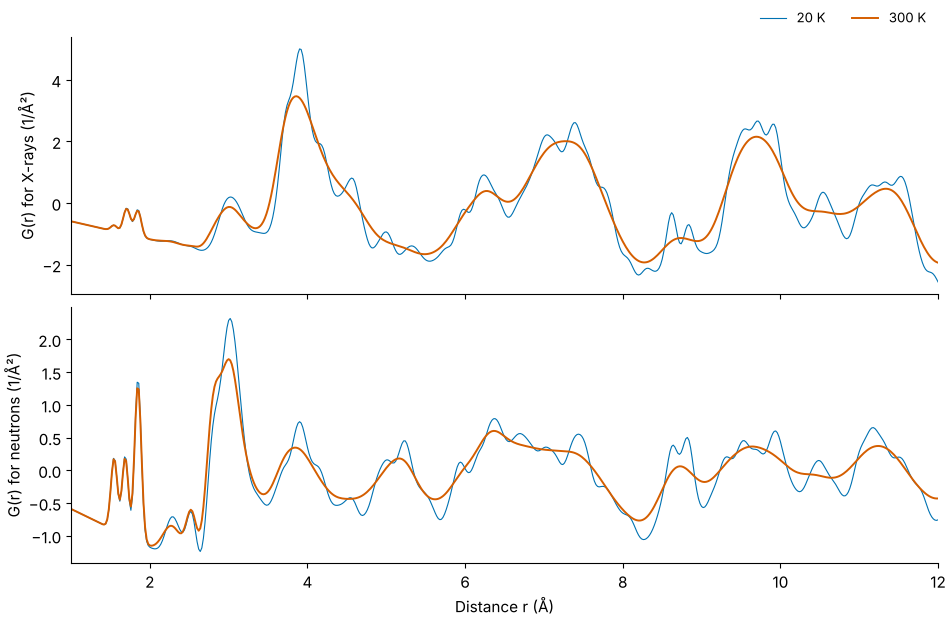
The reduced pair distribution function of S256 at 20 and 300 K, weighted for X-rays and for neutrons. The peaks' widths come from harmonic vibration alone, with no instrument's blur.

#### Kinetic energies and isotopes

An atom's kinetic energy K is half of its share of every mode's energy, and its mean force constant is its mass times its mean square angular frequency. K exceeds the classical 3kT/2 by an amount that, when hot, goes as the force constant over the mass, so among one element's sites the stiffest draws the heavy isotopes most. Modes too soft to count elsewhere are given their classical energy here. For a nominal isotope one unit heavier than the element's mean mass m, whether or not it has one, ln β = (K/kT − 3/2)/(m + 1), to first order in the mass. For the first site below at 300 K that is (52.621/25.852 − 1.5)/(16.00 + 1) = 31.50×10⁻³. Between two phases at equilibrium the difference of their 1000 ln β is the vibrational part of the fractionation, per thousand. In the heaviest elements the nucleus's size matters more.

| Element | Atoms | Nearest neighbour (Å) | K at 20 K (meV) | K at 300 K | K at 600 K | Force constant (N/m) | 1000 ln β at 300 K | At 600 K |
| --- | --- | --- | --- | --- | --- | --- | --- | --- |
| O | 1 | 1.723 | 35.328 | 52.621 | 85.367 | 208 | 31.50 | 8.89 |
| O | 1 | 1.864 | 35.931 | 52.450 | 85.171 | 202 | 31.11 | 8.66 |
| O | 1 | 1.547 | 39.598 | 56.529 | 87.898 | 281 | 40.39 | 11.77 |
| O | 1 | 1.848 | 33.823 | 52.140 | 85.087 | 201 | 30.41 | 8.57 |
| O | 1 | 1.848 | 33.208 | 51.485 | 84.673 | 189 | 28.92 | 8.10 |
| O | 1 | 1.715 | 36.137 | 52.596 | 85.302 | 206 | 31.44 | 8.81 |
| O | 1 | 1.848 | 34.079 | 51.744 | 84.808 | 192 | 29.50 | 8.25 |
| O | 1 | 1.727 | 33.728 | 51.766 | 84.858 | 194 | 29.56 | 8.31 |
| O | 1 | 1.547 | 42.782 | 57.606 | 88.472 | 295 | 42.84 | 12.42 |
| O | 1 | 1.854 | 34.107 | 51.579 | 84.695 | 189 | 29.13 | 8.12 |
| O | 1 | 1.716 | 35.195 | 52.273 | 85.134 | 202 | 30.71 | 8.62 |
| O | 1 | 1.695 | 39.116 | 54.534 | 86.418 | 236 | 35.85 | 10.08 |
| O | 1 | 1.690 | 38.091 | 54.119 | 86.208 | 231 | 34.91 | 9.84 |
| O | 1 | 1.555 | 42.894 | 57.709 | 88.501 | 296 | 43.08 | 12.45 |
| O | 1 | 1.691 | 36.486 | 53.805 | 86.079 | 228 | 34.19 | 9.70 |
| O | 1 | 1.548 | 42.394 | 57.702 | 88.555 | 298 | 43.06 | 12.51 |
| O | 1 | 1.729 | 34.128 | 51.898 | 84.927 | 196 | 29.86 | 8.39 |
| O | 1 | 1.692 | 37.920 | 53.971 | 86.112 | 228 | 34.57 | 9.73 |
| O | 1 | 1.731 | 33.512 | 51.436 | 84.637 | 188 | 28.80 | 8.06 |
| O | 1 | 1.855 | 34.172 | 51.816 | 84.854 | 194 | 29.67 | 8.30 |
| O | 1 | 1.844 | 34.657 | 51.933 | 84.907 | 195 | 29.93 | 8.36 |
| O | 1 | 1.735 | 33.670 | 51.596 | 84.731 | 191 | 29.17 | 8.16 |
| O | 1 | 1.845 | 34.349 | 51.702 | 84.772 | 191 | 29.41 | 8.21 |
| O | 1 | 1.720 | 35.040 | 52.232 | 85.111 | 201 | 30.61 | 8.60 |
| Na | 1 | 2.286 | 17.305 | 41.555 | 78.966 | 52 | 4.48 | 1.14 |
| Na | 1 | 2.237 | 17.943 | 41.852 | 79.122 | 57 | 4.96 | 1.26 |
| Na | 1 | 2.237 | 19.661 | 42.362 | 79.384 | 67 | 5.78 | 1.47 |
| P | 1 | 1.547 | 58.344 | 69.751 | 96.149 | 990 | 37.47 | 11.25 |
| V | 1 | 1.715 | 38.063 | 55.073 | 86.827 | 789 | 12.14 | 3.45 |
| V | 1 | 1.716 | 37.960 | 54.965 | 86.756 | 783 | 12.05 | 3.43 |
| As | 1 | 1.690 | 30.391 | 50.431 | 84.121 | 819 | 5.94 | 1.67 |
| Nb | 1 | 1.848 | 25.460 | 47.736 | 82.543 | 767 | 3.69 | 1.03 |
| Nb | 1 | 1.844 | 25.314 | 47.695 | 82.519 | 763 | 3.67 | 1.02 |
| Cs | 1 | 2.887 | 7.379 | 39.317 | 77.827 | 57 | 0.16 | 0.04 |
| Cs | 1 | 2.901 | 6.944 | 39.260 | 77.798 | 51 | 0.14 | 0.04 |
| Cs | 1 | 2.850 | 6.446 | 39.173 | 77.754 | 42 | 0.11 | 0.03 |
| Cs | 1 | 3.078 | 5.416 | 39.051 | 77.693 | 29 | 0.08 | 0.02 |
| Cs | 1 | 2.962 | 6.260 | 39.148 | 77.742 | 39 | 0.11 | 0.03 |
| Cs | 1 | 3.091 | 5.819 | 39.089 | 77.712 | 33 | 0.09 | 0.02 |
| Cs | 1 | 2.989 | 6.189 | 39.147 | 77.742 | 39 | 0.11 | 0.03 |
| Cs | 1 | 2.886 | 7.287 | 39.303 | 77.820 | 56 | 0.15 | 0.04 |
| Cs | 1 | 2.985 | 6.061 | 39.121 | 77.729 | 36 | 0.10 | 0.02 |
| Cs | 1 | 2.921 | 6.651 | 39.206 | 77.771 | 45 | 0.12 | 0.03 |
| Cs | 1 | 3.050 | 6.267 | 39.138 | 77.737 | 38 | 0.10 | 0.03 |
| Cs | 1 | 2.911 | 6.901 | 39.255 | 77.796 | 51 | 0.14 | 0.03 |
| Cs | 1 | 2.912 | 7.147 | 39.272 | 77.804 | 52 | 0.14 | 0.04 |
| Cs | 1 | 2.973 | 5.798 | 39.095 | 77.716 | 34 | 0.09 | 0.02 |
| Cs | 1 | 2.849 | 6.489 | 39.183 | 77.759 | 43 | 0.12 | 0.03 |

### Limits

As a test, six supercells were drawn from the harmonic phonons' own distribution of displacements, with zero-point motion. This is the rms force that the harmonic constants miss in them, as a share of the whole, at the first of 100, 300 and 600 K where it passes 40%. The test's supercell is smaller than the phonons', and has harmonic constants of its own. A large share need not shift an element's mean frequency much.

| T (K) | All atoms of S256 | O | Na | P | V | As | Nb | Cs |
| --- | --- | --- | --- | --- | --- | --- | --- | --- |
| 300 | 36% | 43% | 40% | 22% | 20% | 24% | 29% | 38% |
| 600 | 54% | 63% | 53% | 33% | 29% | 35% | 36% | 56% |

The motion is harmonic, so the peaks are symmetric. These values have no error bar of their own. With the force constants interpolated between the supercell's own wave vectors, S256 has imaginary modes down to 0.31i THz, which are left out of any sum that meets them. At q = (0, 1/2, 0) in the conventional cell's reciprocal axes, interpolation gives 0.31i THz, and a supercell that holds that wave vector gives 0.21i THz. So the potential has a weak instability there, and values that hang on the lowest modes are unsure. In S256 54% of the rms force at 600 K isn't harmonic, so its values at that temperature and above are rough. For O in S256 43% of the rms force isn't harmonic at 300 K, so that element's motion is rough from there. No separate long-range electric term is added to the phonons, so the splitting of longitudinal from transverse optical modes is missing at Γ and rough near it. The Cs–O shell has no clear end, as the next distance after 3.523 Å is 3.597 Å.
